# Simulated properties of NaCr3Cl8O, polymorph F3-3

The nominal charges in NaCr3Cl8O are Na +1, Cr +3, Cl -1 and O -2. A structure search gave the polymorphs and their orderings their names. “The learned potential” is the interatomic potential of that search. Our DFT code, like VASP, is a plane-wave DFT code. r²SCAN+EpsX is a hybrid whose share of exact exchange is set by the crystal's calculated ε∞. These logs supplement a report on the compound, whose other calculations supply the inputs that aren't derived here.

F3-3, an ordered state, as relaxed in r²SCAN+rVV10 with no U, in fractional coordinates:
P1; a 5.928, b 8.252, c 11.703, α 79.3, β 89.5, γ 71.8
Na 0.281 0.589 0.158
Na 0.912 0.420 0.818
Cr 0.548 0.928 0.896
Cr 0.870 0.254 0.231
Cr 0.471 0.154 0.133
Cr 0.746 0.488 0.457
Cr 0.093 0.810 0.771
Cr 0.179 0.614 0.575
Cl 0.417 0.887 0.085
Cl 0.582 0.445 0.639
Cl 0.228 0.880 0.588
Cl 0.071 0.315 0.056
Cl 0.284 0.116 0.307
Cl 0.853 0.982 0.208
Cl 0.594 0.186 0.935
Cl 0.872 0.530 0.264
Cl 0.733 0.221 0.421
Cl 0.123 0.351 0.549
Cl 0.355 0.639 0.382
Cl 0.162 0.071 0.819
Cl 0.941 0.758 0.959
Cl 0.798 0.748 0.485
Cl 0.482 0.670 0.867
Cl 0.699 0.976 0.712
O 0.082 0.611 0.726
O 0.566 0.337 0.159
Na has 5 Cl/O at 2.23–2.92 Å; Cr has 6 Cl/O at 1.84–2.49 Å.
By those neighbours, no two Na share an anion; the Cr polyhedra share edges with one another and form sheets. All the bonds between cations and anions together form a three-dimensional network.

A calculation below may use another cell or other axes, or relax the structure again.

## Magnetism of NaCr3Cl8O, polymorph F3-3

These runs look for the magnetic ground state. They fix a Hubbard U, try several fillings of the open shells, and go on to compare spin orders where there are any to compare.

Starting structure, polymorph F3-3, as r²SCAN+rVV10 relaxed it
atoms  volume (Å³ an atom)
26     20.523

Our DFT code, linear response in r²SCAN+U, polymorph F3-3, in a first state, with U in = Cr 4.0 eV, cell repeated 2×1×1
Crystal: 52 atoms, lattice volume = 1067.202 Å³
Cr (atom 20 and its equivalents): n₀ = 4.3820, χ₀ = -0.2904 eV⁻¹, χ = -0.1428 eV⁻¹, U = 3.558 eV
Cr (atom 21 and its equivalents): n₀ = 4.3282, χ₀ = -0.2740 eV⁻¹, χ = -0.1396 eV⁻¹, U = 3.513 eV
Cr (atom 22 and its equivalents): n₀ = 4.3376, χ₀ = -0.2776 eV⁻¹, χ = -0.1401 eV⁻¹, U = 3.536 eV
Cr (atom 23 and its equivalents): n₀ = 4.3831, χ₀ = -0.2886 eV⁻¹, χ = -0.1427 eV⁻¹, U = 3.544 eV
Cr (atom 24 and its equivalents): n₀ = 4.3487, χ₀ = -0.2750 eV⁻¹, χ = -0.1394 eV⁻¹, U = 3.534 eV
Cr (atom 25 and its equivalents): n₀ = 4.3475, χ₀ = -0.2736 eV⁻¹, χ = -0.1391 eV⁻¹, U = 3.531 eV

Our DFT code, linear response in r²SCAN+U, polymorph F3-3, in the lowest state of the search below, with U in = Cr 3.54 eV, cell repeated 2×1×1
Crystal: 52 atoms, lattice volume = 1067.202 Å³
Cr (atom 20 and its equivalents): n₀ = 4.3944, χ₀ = -0.2945 eV⁻¹, χ = -0.1442 eV⁻¹, U = 3.542 eV
Cr (atom 21 and its equivalents): n₀ = 4.3421, χ₀ = -0.2786 eV⁻¹, χ = -0.1409 eV⁻¹, U = 3.503 eV
Cr (atom 22 and its equivalents): n₀ = 4.3514, χ₀ = -0.2821 eV⁻¹, χ = -0.1414 eV⁻¹, U = 3.526 eV
Cr (atom 23 and its equivalents): n₀ = 4.3956, χ₀ = -0.2927 eV⁻¹, χ = -0.1440 eV⁻¹, U = 3.529 eV
Cr (atom 24 and its equivalents): n₀ = 4.3626, χ₀ = -0.2795 eV⁻¹, χ = -0.1408 eV⁻¹, U = 3.525 eV
Cr (atom 25 and its equivalents): n₀ = 4.3612, χ₀ = -0.2780 eV⁻¹, χ = -0.1404 eV⁻¹, U = 3.522 eV

U by element, polymorph F3-3. The U used comes from the state before the last search, as the mean over that element's sites, and the last column is how far it moves when recalculated in that search's lowest state
element  U used (eV)  from             change (eV)
Cr       3.54         linear response  -0.02

Occupation-matrix control in r²SCAN+U, polymorph F3-3, Cr with 3 electrons: 12 of 12 starts converged, and the lowest 10 end within 1 meV an ion of each other
above lowest (eV an ion)  gap (eV)  moments (μB)
0.0000                    1.53      Cr |m| 2.38 to 2.83

Our DFT code, U-ramping in r²SCAN+U, polymorph F3-3 (some columns)
ramp step   1: up U = 0.0000 eV  F+E_penalty+E_count = -41784.76318982 eV  (n_scf = 21, accepted)
ramp step   2: up U = 0.2500 eV  F+E_penalty+E_count = -41783.89576482 eV  (n_scf = 12, accepted)
ramp step   3: up U = 0.5000 eV  F+E_penalty+E_count = -41783.03397940 eV  (n_scf = 12, accepted)
ramp step   4: up U = 1.0000 eV  F+E_penalty+E_count = -41781.32701983 eV  (n_scf = 12, accepted)
ramp step   5: up U = 1.5000 eV  F+E_penalty+E_count = -41779.64179580 eV  (n_scf = 12, accepted)
ramp step   6: up U = 2.2500 eV  F+E_penalty+E_count = -41777.15389297 eV  (n_scf = 14, accepted)
ramp step   7: up U = 3.0000 eV  F+E_penalty+E_count = -41774.71312145 eV  (n_scf = 15, accepted)
ramp step   8: up U = 3.5400 eV  F+E_penalty+E_count = -41772.98462016 eV  (n_scf = 15, accepted)

The routes to the ground state at that U, polymorph F3-3. Each is named for its start, which the run is free to leave. The fillings tried have the nominal charge's count of electrons, or one within an electron of it. Where none of them beat the state that the search began with, an element's lowest filling is that state's
route                          E (eV)        gap (eV)  moments (μB)
lowest of all                  -41772.98462  1.532     Cr +2.82,+2.41,+2.40,+2.83,+2.38,+2.40
each element's lowest filling  -41772.98462  1.533     Cr +2.82,+2.41,+2.40,+2.83,+2.38,+2.40
Our code's search              -41772.98462  1.533     Cr +2.82,+2.41,+2.40,+2.83,+2.38,+2.40
U-ramping                      -41772.98462  1.532     Cr +2.82,+2.41,+2.40,+2.83,+2.38,+2.40

Unlike fillings after relaxation of the cell and atoms in r²SCAN+U+D4, polymorph F3-3. The spin orders are calculated on filling 1
state      atoms  volume (Å³ an atom)  space group  E (eV)        gap (eV)  moments (μB)
filling 1  26     21.153               P1           -41775.43545  1.48      Cr +2.85,+2.45,+2.43,+2.86,+2.42,+2.43
filling 2  26     20.963               P1           -41768.13154  2.058     Cr +0.96,+0.84,+0.77,+0.97,+0.83,+0.79

The same in HSE06+D4, polymorph F3-3
state      E (eV)        gap (eV)  moments (μB)
filling 1  -41689.43095  2.652     Cr +2.77,+2.40,+2.38,+2.78,+2.37,+2.38
filling 2  -41683.12544  2.955     Cr +0.93,+0.82,+0.78,+0.93,+0.81,+0.79

The primitive cell to which the supercells and wavevectors below refer, and its spins, polymorph F3-3
a =   5.9870  -0.0099   0.0029  (Å; length 5.987)
b =   2.6254   7.9163   0.0186  (Å; length 8.340)
c =   0.0840   2.2468  11.6029  (Å; length 11.819)
element  fractional position   moment (μB)
Cr       0.5484 0.9278 0.8963  +2.85
Cr       0.8684 0.2543 0.2306  +2.45
Cr       0.4691 0.1541 0.1324  +2.43
Cr       0.7457 0.4885 0.4564  +2.86
Cr       0.0938 0.8100 0.7709  +2.42
Cr       0.1795 0.6144 0.5744  +2.43

Collinear spin orders in r²SCAN+U, polymorph F3-3: the lowest 14 of 47, each against parallel spins in its own supercell (rows of the matrix on the primitive cell)
supercell    spins         above parallel (meV a primitive cell)  gap (eV)
100/011/002  uuuuuudddddd  1.163                                  1.54
100/010/001  udduuu        25.312                                 1.48
101/011/002  uuuudddddduu  33.493                                 1.59
101/011/002  uuuuuudddddd  39.537                                 1.59
200/010/001  uddduuduuudd  45.215                                 1.54
100/010/001  uuuudd        47.219                                 1.46
100/010/001  udddud        47.930                                 1.49
200/010/001  uuuduudddudd  49.389                                 1.53
100/010/001  uuudud        51.769                                 1.48
100/010/001  uuuudu        55.272                                 1.46
101/011/002  udduddduuduu  56.375                                 1.60
200/010/001  udduddduuduu  56.846                                 1.53
200/010/001  ududddduduuu  62.074                                 1.60
101/011/002  udduuuduuddd  62.587                                 1.59

The order that is called the lowest from here on, polymorph F3-3
uuuuuu in 100/010/001

Heisenberg fit, E = −Σ J s·s′ over pairs of unit spins within 7.0 Å, polymorph F3-3: 47 orders, rms energy 83.544 meV, rms miss of an order that is left out 2.664 meV
pair   distance (Å)  pairs a cell  J (meV)         error (meV)
Cr–Cr  3.03–3.07     2             16.492          0.217
Cr–Cr  3.48–3.51     2             6.282           0.207
Cr–Cr  3.53–3.58     2             5.333           0.231
Cr–Cr  3.58–3.60     2             4.194           0.229
Cr–Cr  3.66–3.66     1             4.589           0.337
Cr–Cr  5.67–5.71     2             0.262           0.230
Cr–Cr  5.73–5.76     2             0.572           0.199
Cr–Cr  5.80–5.84     2             0.700           0.213
Cr–Cr  5.86–5.89     2             -0.001          0.208
Cr–Cr  5.93–5.93     1             0.059           0.303
Cr–Cr  5.99–6.03     9             0.240           0.048
Cr–Cr  6.09–6.11     3             -0.044          0.181
Cr–Cr  6.17–6.17     1             0.159           0.276
Cr–Cr  6.25–6.25     1             0.126           0.273
Cr–Cr  6.34–6.34     1             -0.022          0.266
Cr–Cr  6.68–6.72     6             0.074           0.102
Cr–Cr  6.73–6.73     1             0.105           0.227
Cr–Cr  6.79–6.83     3             -0.061          0.181
Cr–Cr  6.86–6.88     6             -0.076          0.116
Cr–Cr  6.92–6.96     3             0.066           0.139
Cr–Cr  7.00–7.00     1             not determined

Classical Monte Carlo on the fitted couplings, without anisotropy, polymorph F3-3. Those that aren't determined keep the damped fit's own values. The order parameter m is the root of the spins' share in their strongest wavevector, and the other columns are the largest cell's. χ is from the net moment's mean square with nothing subtracted, so in a cell with a net moment it grows with the cell
T (K)  m, 288 spins  m, 1152 spins  m, 3456 spins  C (k_B a spin)  χ (μB/T a spin)  net moment / saturation  wavevector
12.2   0.889         0.876          0.872          0.95            320              0.871                    0 0 0
16.1   0.853         0.829          0.823          1.10            215              0.822                    0 0 0
20     0.810         0.784          0.780          1.36            156              0.780                    0 0 0
26.5   0.728         0.705          0.690          1.14            92               0.689                    0 0 0
35.1   0.574         0.537          0.486          1.29            34.4             0.485                    0 0 0
46.6   0.365         0.235          0.154          1.09            0.87             0.083                    0 0.125 0.833
57.6   0.303         0.178          0.113          0.78            0.235            0.047                    0 0.125 0.833
76.5   0.274         0.153          0.095          0.58            0.0868           0.033                    0 0.25 0.833
94.5   0.263         0.145          0.089          0.46            0.0514           0.028                    0 0.5 0.333

Peaks in that Monte Carlo, polymorph F3-3
spins  peak of m's variance (K)  maximum of smoothed C (K)  its height (k_B a spin)
288    39.89                     40.5                       1.68
1152   38.9                      37.7                       1.48
3456   38.4                      37.7                       1.75
peak of m's variance for 8 sets of couplings drawn from the fit's errors, each cooled through half as many temperatures, 288 spins (K): 37.06, 8.02, 42.61, 44.0, 19.12, 43.86, 36.61, 39.25
their standard deviation (K): 13.15
m at the lowest temperature (2 K), from the smallest cell to the largest: 0.983, 0.981, 0.980
the largest cell's strongest wavevector at the 44 temperatures below the peak: 0 0 0 at 44
its highest m there: 0.980

The lowest order after its own relaxation in r²SCAN+U+D4, polymorph F3-3
state         atoms  volume (Å³ an atom)  space group  E (eV)        gap (eV)  moments (μB)
lowest order  26     21.153               P1           -41775.43545  1.48      Cr +2.85,+2.45,+2.43,+2.86,+2.42,+2.43



Our DFT code, the lowest of the runs with spin–orbit coupling, polymorph F3-3. Fully relativistic potentials give this energy a zero of its own.
r²SCAN+U gives a shell that isn't half full too little orbital moment, in an f shell by several times, so its orbital and total moments here are unreliable
Magnetization: |M| = 17.9952 μB,  M = (+2.8109, +14.9053, -9.6830) μB
E sigma→0 (E₀):  -41761.243035 eV
--- Hubbard shell moments (per corrected site; Tr N in electrons; μ in μ_B) ---
  shell 0 (Cr): Tr N=4.3723  μ_S=(+0.4859, +2.5766, -1.6738)  μ_L=(-0.0032, -0.0150, +0.0104)  μ=(+0.4827, +2.5615, -1.6634)
  shell 1 (Cr): Tr N=4.3210  μ_S=(+0.4719, +2.5017, -1.6250)  μ_L=(-0.0029, -0.0200, +0.0112)  μ=(+0.4690, +2.4817, -1.6138)
  shell 2 (Cr): Tr N=4.3304  μ_S=(+0.4714, +2.5010, -1.6247)  μ_L=(-0.0027, -0.0197, +0.0117)  μ=(+0.4687, +2.4812, -1.6130)
  shell 3 (Cr): Tr N=4.3733  μ_S=(+0.4858, +2.5763, -1.6737)  μ_L=(-0.0030, -0.0162, +0.0093)  μ=(+0.4828, +2.5602, -1.6644)
  shell 4 (Cr): Tr N=4.3404  μ_S=(+0.4699, +2.4910, -1.6184)  μ_L=(-0.0055, -0.0185, +0.0127)  μ=(+0.4644, +2.4725, -1.6058)
  (the other shells' lines are left out)

Our DFT code, high-frequency dielectric tensor by linear response in HSE06, polymorph F3-3, and the hybrid's share of exact exchange
  3.706    0.016    0.025
  0.016    3.292    0.394
  0.025    0.394    3.423
3 / trace = 3 / 10.420 = 0.288
Our DFT code warned that the k-mesh looks too coarse for this response.

On the structure relaxed in r2SCAN+EpsX+D4, polymorph F3-3 (26 atoms, P1, 20.597 Å³ an atom). The gaps are between the points of a coarse k-mesh, and so are upper limits
method and order              E (eV)        gap (eV)  net moment (μB)  moments (μB)
r2SCAN+EpsX+D4, lowest order  -41774.17561  4.499     18.0             Cr +2.76,+2.38,+2.36,+2.76,+2.35,+2.36
HSE06+D4, lowest order        -41689.58128  2.73      18.0             Cr +2.74,+2.35,+2.33,+2.75,+2.32,+2.34

The lowest order's own cell after that relaxation, and its moments over 0.3 μB, polymorph F3-3
a =   5.9264  -0.0068   0.0018  (Å; length 5.926)
b =   2.6029   7.8516  -0.0028  (Å; length 8.272)
c =   0.0821   2.1978  11.5037  (Å; length 11.712)
element  fractional position   moment (μB)
Cr       0.5480 0.9280 0.8962  +2.75
Cr       0.8673 0.2544 0.2303  +2.38
Cr       0.4694 0.1548 0.1324  +2.36
Cr       0.7462 0.4883 0.4566  +2.76
Cr       0.0938 0.8095 0.7707  +2.35
Cr       0.1795 0.6141 0.5750  +2.36

### Limits

An order is the lowest only among the collinear ones that were tried, and on the one state of the open shells that they started from. Any temperature is for classical spins with fitted couplings. For an open f shell that isn't half filled, those leave out the shell's large anisotropy, and the temperature is no prediction.

## Charges and bonding of NaCr3Cl8O in polymorph F3-3

It is one ordered structure, in space group P1.

Bader's analysis divides space at the surfaces across which the electron density has no gradient, so that each nucleus has a basin. The basins were found in the density of all electrons, rebuilt from the projector-augmented waves, with the weights of Yu and Trinkle in critic2. The smooth valence density was then added up in them, since a grid can't resolve the cusps at the nuclei.

The cell has 26 atoms, and these vectors in Å, which fix the axes x, y and z and all fractional coordinates: a₁ = (5.9283, -0.0115, 0.0055); a₂ = (2.5974, 7.8325, 0.0205); a₃ = (0.0875, 2.2247, 11.4896). The density is that of r²SCAN+rVV10 in VASP at 600 eV, on a 4×3×2 mesh of k-points, and is tabulated on a grid of 100×144×200 points. A Hubbard U − J of 2.2 eV on the d shell of Cr is added, as calculated in VASP for this composition, chosen within the range tried to match HSE06's moment, and the structure is kept as it was relaxed, without a U and with the relaxation's own spins. The spins are in the lowest collinear order that was found for a cell of 26 atoms, with all parallel.

```
       N       E                     dE             d eps       ncg     rms          rms(c)
DAV:   1     0.459773893877E+04    0.45977E+04   -0.10150E+05  9110   0.186E+03
DAV:   2     0.743495442466E+03   -0.38542E+04   -0.36758E+04 12900   0.104E+03
DAV:   3    -0.153054930152E+03   -0.89655E+03   -0.84413E+03 15830   0.596E+02
DAV:   4    -0.312636764086E+03   -0.15958E+03   -0.15288E+03 16120   0.316E+02
DAV:   5    -0.331864031237E+03   -0.19227E+02   -0.17998E+02 15980   0.975E+01
DAV:   6    -0.335572174937E+03   -0.37081E+01   -0.34526E+01 15880   0.299E+01    0.444E+01
DAV:   7    -0.243814900016E+03    0.91757E+02   -0.10825E+02 14550   0.102E+02    0.231E+01
DAV:   8    -0.244365307238E+03   -0.55041E+00   -0.40675E+01 15400   0.539E+01    0.187E+01
DAV:   9    -0.245550065486E+03   -0.11848E+01   -0.47962E+00 14570   0.175E+01    0.149E+01
DAV:  10    -0.245887996175E+03   -0.33793E+00   -0.34171E+00 15250   0.184E+01    0.391E+00
DAV:  11    -0.246193299308E+03   -0.30530E+00   -0.62624E-01 15180   0.644E+00    0.247E+00
DAV:  12    -0.246239061256E+03   -0.45762E-01   -0.10641E-01 15460   0.678E+00    0.110E+00
DAV:  13    -0.246243449034E+03   -0.43878E-02   -0.32945E-02 15770   0.152E+00    0.634E-01
DAV:  14    -0.246240905011E+03    0.25440E-02   -0.15037E-02 14850   0.672E-01    0.253E-01
DAV:  15    -0.246241158344E+03   -0.25333E-03   -0.35889E-03 15410   0.437E-01    0.153E-01
DAV:  16    -0.246241110326E+03    0.48018E-04   -0.50337E-04 14580   0.278E-01    0.112E-01
DAV:  17    -0.246241246986E+03   -0.13666E-03   -0.31306E-04 14670   0.181E-01    0.495E-02
DAV:  18    -0.246241265483E+03   -0.18497E-04   -0.54775E-05  9880   0.104E-01    0.286E-02
DAV:  19    -0.246241274254E+03   -0.87713E-05   -0.29769E-05  8170   0.517E-02    0.179E-02
DAV:  20    -0.246241278702E+03   -0.44479E-05   -0.92603E-06  7200   0.482E-02
   1 F= -.24624128E+03 E0= -.24624128E+03  d E =-.505320E-27  mag=    18.0000
```

This is critic2's table, with the atoms in order of atomic number. Volumes are in bohr³, each of 0.14818 Å³. The last column has the valence electrons in each basin, and the columns cp, ncp and mult, which label the sites, aren't used. Nor are Pop and Lap, the sums of the whole density and its Laplacian, which the cusps spoil.

```
* Integrated atomic properties
# Integrable properties 1 to 4
# Id   cp   ncp   Name  Z   mult     Volume            Pop             Lap          electrons
  1    1    1      O    8   --   1.08654497E+02  9.21099425E+00 -9.38262517E-01  7.15098133E+00
  2    2    2      O    8   --   1.08077163E+02  9.13862561E+00 -1.36458517E+00  7.15620727E+00
  3    3    3      Na   11  --   6.54313810E+01  1.00811480E+01  2.97483777E-01  6.10732374E+00
  4    4    4      Na   11  --   6.45226822E+01  1.00491517E+01 -1.31761010E-01  6.10843491E+00
  5    5    5      Cl   17  --   1.80139926E+02  1.75101614E+01  6.10274118E-01  7.64862376E+00
  6    6    6      Cl   17  --   1.78430439E+02  1.78361042E+01  1.49422646E-01  7.61784977E+00
  7    7    7      Cl   17  --   1.77892366E+02  1.73013659E+01  4.68719662E-01  7.56603638E+00
  8    8    8      Cl   17  --   1.85594758E+02  1.76610207E+01  2.76058595E-01  7.66267334E+00
  9    9    9      Cl   17  --   1.84902397E+02  1.72873074E+01  1.39181710E-01  7.61102408E+00
  10   10   10     Cl   17  --   1.80857464E+02  1.72716641E+01  8.95536345E-01  7.59078308E+00
  11   11   11     Cl   17  --   1.87435770E+02  1.76659698E+01  9.17597302E-01  7.62050734E+00
  12   12   12     Cl   17  --   1.79573167E+02  1.76361180E+01  4.80028837E-01  7.63170669E+00
  13   13   13     Cl   17  --   1.80036016E+02  1.76387949E+01  2.12198645E+00  7.56966933E+00
  14   14   14     Cl   17  --   1.82237459E+02  1.74347268E+01  2.68871544E+00  7.58612726E+00
  15   15   15     Cl   17  --   1.80185988E+02  1.73099854E+01  3.07951963E-02  7.63999373E+00
  16   16   16     Cl   17  --   1.78537609E+02  1.76066989E+01  5.73730810E-01  7.63991936E+00
  17   17   17     Cl   17  --   1.78212404E+02  1.87857748E+01 -2.70929226E-01  7.63404421E+00
  18   18   18     Cl   17  --   1.75919655E+02  1.75630836E+01  5.64300672E-02  7.56719662E+00
  19   19   19     Cl   17  --   1.86169721E+02  1.73277300E+01 -1.45458353E+00  7.63389675E+00
  20   20   20     Cl   17  --   1.78906798E+02  1.72864118E+01 -1.41732821E-01  7.56565032E+00
  21   21   21     Cr   24  --   6.00858867E+01  2.19510295E+01  7.30773435E-01  1.23033568E+01
  22   22   22     Cr   24  --   6.00687455E+01  2.18683286E+01 -1.35231170E+00  1.22636582E+01
  23   23   23     Cr   24  --   6.02204801E+01  2.21005749E+01  4.33772707E-01  1.22718042E+01
  24   24   24     Cr   24  --   6.01610697E+01  2.15679128E+01 -2.28322533E+00  1.23058310E+01
  25   25   25     Cr   24  --   5.94055294E+01  2.20390944E+01  5.06295040E-01  1.22744808E+01
  26   26   26     Cr   24  --   5.92554593E+01  2.24326097E+01 -3.43941084E+00  1.22722189E+01
------------------------------------------------------------------------------------------------
  Sum                            3.60091483E+03  4.51562387E+02  7.96696042E-13  2.21999999E+02
```

critic2 took 6.7 s, reading the grids included, with 16 threads (Intel(R) Xeon(R) Processor).

The basins hold 222.000 of the cell's 222 valence electrons, and fill 533.60 of its 533.60 Å³. An atom's charge is the valence count that the calculation gives it, less the electrons N in its basin. Its radius is that of a sphere of the basin's volume.

The moments are sums of VASP's spin density in soft-edged spheres round the atoms, as large as can be without overlapping (radii Cr 0.83 Å). They miss the spin between the spheres, so they can lie below VASP's projected moments.

| Site | Atoms | Fractional position | Valence | N | Charge (e) | Volume (Å³) | Radius (Å) | Moment in a sphere (μB) |
| --- | --- | --- | --- | --- | --- | --- | --- | --- |
| Na1 | 1 | 0.281 0.589 0.158 | 7 | 6.107 | +0.893 | 9.70 | 1.32 | 0.00 |
| Na2 | 1 | 0.912 0.420 0.818 | 7 | 6.108 | +0.892 | 9.56 | 1.32 | 0.00 |
| Cr1 | 1 | 0.548 0.928 0.896 | 14 | 12.303 | +1.697 | 8.90 | 1.29 | +2.37 |
| Cr2 | 1 | 0.870 0.254 0.231 | 14 | 12.264 | +1.736 | 8.90 | 1.29 | +2.35 |
| Cr3 | 1 | 0.471 0.154 0.133 | 14 | 12.272 | +1.728 | 8.92 | 1.29 | +2.35 |
| Cr4 | 1 | 0.746 0.488 0.457 | 14 | 12.306 | +1.694 | 8.91 | 1.29 | +2.37 |
| Cr5 | 1 | 0.093 0.810 0.771 | 14 | 12.274 | +1.726 | 8.80 | 1.28 | +2.34 |
| Cr6 | 1 | 0.179 0.614 0.575 | 14 | 12.272 | +1.728 | 8.78 | 1.28 | +2.34 |
| Cl1 | 1 | 0.417 0.887 0.085 | 7 | 7.649 | -0.649 | 26.69 | 1.85 | -0.01 |
| Cl2 | 1 | 0.582 0.445 0.639 | 7 | 7.618 | -0.618 | 26.44 | 1.85 | -0.02 |
| Cl3 | 1 | 0.228 0.880 0.588 | 7 | 7.566 | -0.566 | 26.36 | 1.85 | -0.01 |
| Cl4 | 1 | 0.071 0.315 0.056 | 7 | 7.663 | -0.663 | 27.50 | 1.87 | -0.02 |
| Cl5 | 1 | 0.284 0.116 0.307 | 7 | 7.611 | -0.611 | 27.40 | 1.87 | -0.01 |
| Cl6 | 1 | 0.853 0.982 0.208 | 7 | 7.591 | -0.591 | 26.80 | 1.86 | -0.01 |
| Cl7 | 1 | 0.594 0.186 0.935 | 7 | 7.620 | -0.620 | 27.78 | 1.88 | -0.02 |
| Cl8 | 1 | 0.872 0.530 0.264 | 7 | 7.632 | -0.632 | 26.61 | 1.85 | -0.02 |
| Cl9 | 1 | 0.733 0.221 0.421 | 7 | 7.570 | -0.570 | 26.68 | 1.85 | -0.02 |
| Cl10 | 1 | 0.123 0.351 0.549 | 7 | 7.586 | -0.586 | 27.00 | 1.86 | -0.02 |
| Cl11 | 1 | 0.355 0.639 0.382 | 7 | 7.640 | -0.640 | 26.70 | 1.85 | -0.01 |
| Cl12 | 1 | 0.162 0.071 0.819 | 7 | 7.640 | -0.640 | 26.46 | 1.85 | -0.01 |
| Cl13 | 1 | 0.941 0.758 0.959 | 7 | 7.634 | -0.634 | 26.41 | 1.85 | -0.01 |
| Cl14 | 1 | 0.798 0.748 0.485 | 7 | 7.567 | -0.567 | 26.07 | 1.84 | -0.02 |
| Cl15 | 1 | 0.482 0.670 0.867 | 7 | 7.634 | -0.634 | 27.59 | 1.87 | -0.02 |
| Cl16 | 1 | 0.699 0.976 0.712 | 7 | 7.566 | -0.566 | 26.51 | 1.85 | -0.02 |
| O1 | 1 | 0.082 0.611 0.726 | 6 | 7.151 | -1.151 | 16.10 | 1.57 | +0.07 |
| O2 | 1 | 0.566 0.337 0.159 | 6 | 7.156 | -1.156 | 16.02 | 1.56 | +0.07 |

For an error bar the charges were found again in r²SCAN+U with lighter settings: 500 eV, a 2×2×1 mesh, a grid of 90×120×162 points and no rVV10.

```
* Integrated atomic properties
# Integrable properties 1 to 4
# Id   cp   ncp   Name  Z   mult     Volume            Pop             Lap          electrons
  1    1    1      O    8   --   1.08344984E+02  9.09774507E+00  3.39660666E-01  7.14433874E+00
  2    2    2      O    8   --   1.07965469E+02  9.13646119E+00  8.26132014E-02  7.15147068E+00
  3    3    3      Na   11  --   6.56024226E+01  9.96762905E+00  4.85476215E-01  6.10686148E+00
  4    4    4      Na   11  --   6.46001513E+01  9.98077971E+00 -7.69725117E-02  6.10800822E+00
  5    5    5      Cl   17  --   1.79882466E+02  1.72739862E+01  6.73793510E-01  7.64806968E+00
  6    6    6      Cl   17  --   1.78442458E+02  1.70296475E+01  1.84177867E-01  7.61844160E+00
  7    7    7      Cl   17  --   1.77707904E+02  1.72087174E+01 -5.16441949E+00  7.56507818E+00
  8    8    8      Cl   17  --   1.85567045E+02  1.77997672E+01  3.24787241E-02  7.66336445E+00
  9    9    9      Cl   17  --   1.85057891E+02  1.74784343E+01  3.17868427E-02  7.61167978E+00
  10   10   10     Cl   17  --   1.80989472E+02  1.75715397E+01  1.39079603E+00  7.59093531E+00
  11   11   11     Cl   17  --   1.87206484E+02  1.70582696E+01 -1.34478993E-01  7.61961318E+00
  12   12   12     Cl   17  --   1.79309183E+02  1.72873022E+01 -1.02756359E+00  7.63032580E+00
  13   13   13     Cl   17  --   1.79743812E+02  1.73215511E+01  8.13207464E-01  7.56761483E+00
  14   14   14     Cl   17  --   1.82403146E+02  1.88496711E+01 -6.43733747E-01  7.58695904E+00
  15   15   15     Cl   17  --   1.80314122E+02  1.77914676E+01 -4.28192050E-01  7.64120877E+00
  16   16   16     Cl   17  --   1.78753384E+02  1.71305199E+01  2.10006386E-01  7.64205272E+00
  17   17   17     Cl   17  --   1.78261525E+02  1.72258034E+01  7.67409642E-02  7.63518282E+00
  18   18   18     Cl   17  --   1.76073061E+02  1.71053247E+01 -1.59291901E+00  7.56768579E+00
  19   19   19     Cl   17  --   1.86483461E+02  1.70461476E+01 -1.63803776E-01  7.63612653E+00
  20   20   20     Cl   17  --   1.78992104E+02  1.75414961E+01 -1.42326917E-01  7.56612066E+00
  21   21   21     Cr   24  --   6.00874621E+01  2.14828492E+01  5.18428839E-01  1.23040635E+01
  22   22   22     Cr   24  --   6.01472821E+01  2.11334071E+01 -4.49233100E-01  1.22656966E+01
  23   23   23     Cr   24  --   6.02775262E+01  2.10932249E+01 -7.76382812E-01  1.22737441E+01
  24   24   24     Cr   24  --   6.00993582E+01  2.23082360E+01  8.45917113E-01  1.23061030E+01
  25   25   25     Cr   24  --   5.93412994E+01  2.19262900E+01 -1.20274623E+00  1.22754720E+01
  26   26   26     Cr   24  --   5.92613588E+01  2.36411776E+01  6.11768841E+00  1.22737843E+01
------------------------------------------------------------------------------------------------
  Sum                            3.60091483E+03  4.48487445E+02  2.28617125E-12  2.22000002E+02
```

critic2 took 4.0 s, reading the grids included, with 16 threads (Intel(R) Xeon(R) Processor).

Then they were found with those settings in the hybrid HSE06, with no U.

```
       N       E                     dE             d eps       ncg     rms          rms(c)
DAV:   1    -0.183239601185E+03   -0.18324E+03   -0.36291E+00  3285   0.183E+01    0.303E+00
DAV:   2    -0.183271772540E+03   -0.32171E-01   -0.20847E-01  3990   0.364E+00    0.278E+00
DAV:   3    -0.183270969719E+03    0.80282E-03   -0.25844E-02  4125   0.160E+00    0.227E+00
DAV:   4    -0.183269354791E+03    0.16149E-02   -0.30560E-03  2625   0.563E-01    0.171E+00
DAV:   5    -0.183268300247E+03    0.10545E-02   -0.26695E-03  2235   0.338E-01    0.127E+00
DAV:   6    -0.183267789725E+03    0.51052E-03   -0.71458E-04  1530   0.405E-01    0.952E-01
DAV:   7    -0.183267570068E+03    0.21966E-03   -0.95284E-04  1500   0.316E-01    0.711E-01
DAV:   8    -0.183267501739E+03    0.68329E-04   -0.69523E-04  1440   0.404E-01    0.532E-01
DAV:   9    -0.183267502123E+03   -0.38447E-06   -0.68268E-04  1440   0.330E-01    0.397E-01
DAV:  10    -0.183267537573E+03   -0.35449E-04   -0.60950E-04  1440   0.377E-01    0.297E-01
DAV:  11    -0.183267584440E+03   -0.46868E-04   -0.53819E-04  1440   0.303E-01    0.222E-01
DAV:  12    -0.183267632295E+03   -0.47854E-04   -0.45022E-04  1440   0.323E-01    0.166E-01
DAV:  13    -0.183267675096E+03   -0.42801E-04   -0.37426E-04  1440   0.257E-01    0.123E-01
DAV:  14    -0.183267711439E+03   -0.36344E-04   -0.30320E-04  1440   0.265E-01
   1 F= -.18326771E+03 E0= -.18326771E+03  d E =-.104348E-22  mag=    18.0000
```

```
* Integrated atomic properties
# Integrable properties 1 to 4
# Id   cp   ncp   Name  Z   mult     Volume            Pop             Lap          electrons
  1    1    1      O    8   --   1.07949909E+02  9.09278016E+00  3.59544121E-01  7.13992543E+00
  2    2    2      O    8   --   1.07560619E+02  9.13150031E+00  7.25237143E-02  7.14745098E+00
  3    3    3      Na   11  --   6.59866728E+01  9.96935775E+00  4.58842377E-01  6.10821936E+00
  4    4    4      Na   11  --   6.49697271E+01  9.98274360E+00 -6.66198371E-02  6.10935973E+00
  5    5    5      Cl   17  --   1.79517837E+02  1.72663197E+01  6.74659801E-01  7.64002393E+00
  6    6    6      Cl   17  --   1.78117686E+02  1.70210968E+01  1.56541954E-01  7.60998294E+00
  7    7    7      Cl   17  --   1.77399274E+02  1.71992695E+01 -5.18778614E+00  7.55588957E+00
  8    8    8      Cl   17  --   1.85235912E+02  1.77927147E+01  3.12239626E-02  7.65610580E+00
  9    9    9      Cl   17  --   1.84811025E+02  1.74707877E+01  1.65886203E-02  7.60508050E+00
  10   10   10     Cl   17  --   1.80681616E+02  1.75623109E+01  1.38158994E+00  7.58209241E+00
  11   11   11     Cl   17  --   1.86961051E+02  1.70507215E+01 -5.41648881E-02  7.61132663E+00
  12   12   12     Cl   17  --   1.78988398E+02  1.72787731E+01 -9.11870132E-01  7.62226509E+00
  13   13   13     Cl   17  --   1.79450071E+02  1.73120017E+01  1.00900398E+00  7.55898184E+00
  14   14   14     Cl   17  --   1.82136578E+02  1.88408462E+01  2.53728517E-01  7.57873008E+00
  15   15   15     Cl   17  --   1.80035718E+02  1.77835868E+01 -4.58035792E-01  7.63413273E+00
  16   16   16     Cl   17  --   1.78385246E+02  1.71226624E+01  2.11439312E-02  7.63338854E+00
  17   17   17     Cl   17  --   1.77863471E+02  1.72177034E+01  8.53961974E-02  7.62613965E+00
  18   18   18     Cl   17  --   1.75764889E+02  1.70955718E+01 -1.45428909E+00  7.55868021E+00
  19   19   19     Cl   17  --   1.86240091E+02  1.70384959E+01 -9.36540011E-02  7.62751441E+00
  20   20   20     Cl   17  --   1.78651966E+02  1.75320447E+01 -1.30616524E-01  7.55628254E+00
  21   21   21     Cr   24  --   6.09818933E+01  2.15091268E+01  3.47965617E-01  1.23300054E+01
  22   22   22     Cr   24  --   6.09553604E+01  2.11552506E+01 -5.32144514E-01  1.22873342E+01
  23   23   23     Cr   24  --   6.10881811E+01  2.11153885E+01 -7.23513266E-01  1.22956077E+01
  24   24   24     Cr   24  --   6.09970186E+01  2.23344097E+01  5.05542122E-01  1.23324575E+01
  25   25   25     Cr   24  --   6.01289943E+01  2.19486917E+01 -1.01217830E+00  1.22973745E+01
  26   26   26     Cr   24  --   6.00556260E+01  2.36633401E+01  5.25057763E+00  1.22956502E+01
------------------------------------------------------------------------------------------------
  Sum                            3.60091483E+03  4.48487496E+02 -2.21334062E-12  2.22000002E+02
```

The error bar is the root of the sum of the squares of the two changes in each element's mean. It covers the settings and the choice between these two functionals, and not the choice of how to divide space.

| Element | First run (e) | Lighter settings (e) | HSE06 (e) | ± |
| --- | --- | --- | --- | --- |
| Na | +0.892 | +0.893 | +0.891 | 0.001 |
| Cr | +1.718 | +1.717 | +1.694 | 0.023 |
| Cl | -0.612 | -0.612 | -0.604 | 0.008 |
| O | -1.154 | -1.148 | -1.144 | 0.007 |

Hirshfeld's rule divides space otherwise. It shares the density at each point among the atoms in proportion to their free, neutral densities, and usually gives smaller charges. Here it was applied to the smooth valence density of the first run.

```
* Integrated atomic properties
# Integrable properties 1 to 4
# Id   cp   ncp   Name  Z   mult     Volume            Pop             Lap          electrons
  1    1    1      O    8   --   6.81733516E+01  8.52236406E+00 -1.69214245E+00  6.46508693E+00
  2    2    2      O    8   --   6.83612317E+01  8.44950217E+00 -1.69768181E+00  6.46983385E+00
  3    3    3      Na   11  --   1.50133487E+02  1.07928144E+01  1.79696332E+00  6.81614997E+00
  4    4    4      Na   11  --   1.51453104E+02  1.07596785E+01  1.79786160E+00  6.81617142E+00
  5    5    5      Cl   17  --   1.47539529E+02  1.70148192E+01 -8.78253333E-01  7.15952801E+00
  6    6    6      Cl   17  --   1.47082729E+02  1.73388516E+01 -8.63510257E-01  7.12735756E+00
  7    7    7      Cl   17  --   1.55664609E+02  1.68671253E+01 -6.40583214E-01  7.13867855E+00
  8    8    8      Cl   17  --   1.46469384E+02  1.71239546E+01 -9.96692755E-01  7.13207694E+00
  9    9    9      Cl   17  --   1.57940359E+02  1.68434546E+01 -7.41848935E-01  7.17321616E+00
  10   10   10     Cl   17  --   1.52670410E+02  1.68122613E+01 -7.45273102E-01  7.13824124E+00
  11   11   11     Cl   17  --   1.51408156E+02  1.71703822E+01 -8.85438591E-01  7.13138305E+00
  12   12   12     Cl   17  --   1.45725220E+02  1.71205024E+01 -9.11537915E-01  7.12294378E+00
  13   13   13     Cl   17  --   1.56130560E+02  1.72006666E+01 -6.91506572E-01  7.13814143E+00
  14   14   14     Cl   17  --   1.55261755E+02  1.69745400E+01 -7.52423895E-01  7.13268552E+00
  15   15   15     Cl   17  --   1.48664189E+02  1.68192367E+01 -8.65023344E-01  7.15555117E+00
  16   16   16     Cl   17  --   1.46648295E+02  1.71151818E+01 -8.65183001E-01  7.15476513E+00
  17   17   17     Cl   17  --   1.44791150E+02  1.82711406E+01 -9.27861528E-01  7.12621869E+00
  18   18   18     Cl   17  --   1.52900662E+02  1.71247025E+01 -6.89810565E-01  7.13555697E+00
  19   19   19     Cl   17  --   1.47402020E+02  1.68012432E+01 -9.54923086E-01  7.11405610E+00
  20   20   20     Cl   17  --   1.55044467E+02  1.68463886E+01 -6.96684976E-01  7.13231150E+00
  21   21   21     Cr   24  --   1.23752644E+02  2.32080289E+01  1.91794439E+00  1.35408119E+01
  22   22   22     Cr   24  --   1.26998272E+02  2.31491571E+01  2.27623447E+00  1.35280805E+01
  23   23   23     Cr   24  --   1.27106102E+02  2.33784382E+01  2.26729143E+00  1.35333008E+01
  24   24   24     Cr   24  --   1.24307843E+02  2.28250762E+01  1.93052541E+00  1.35433826E+01
  25   25   25     Cr   24  --   1.24403400E+02  2.33171037E+01  2.25244259E+00  1.35358723E+01
  26   26   26     Cr   24  --   1.24881902E+02  2.37157729E+01  2.25711612E+00  1.35385970E+01
------------------------------------------------------------------------------------------------
  Sum                            3.60091483E+03  4.51562387E+02 -2.46234144E-11  2.21999999E+02
```

critic2 took 19.5 s, reading the grids included, with 16 threads (Intel(R) Xeon(R) Processor).

| Element | Valence | Mean N | Hirshfeld charge (e) | Bader charge (e) |
| --- | --- | --- | --- | --- |
| Na | 7 | 6.816 | +0.184 | +0.892 |
| Cr | 14 | 13.537 | +0.463 | +1.718 |
| Cl | 7 | 7.138 | -0.138 | -0.612 |
| O | 6 | 6.467 | -0.467 | -1.154 |

The nominal charges are oxidation states that were assumed with the composition, and not calculated, so they need not be this structure's. Against them the mean Bader charges are Na +0.89 for +1 (89%), Cr +1.72 for +3 (57%), Cl -0.61 for -1 (61%) and O -1.15 for -2 (58%).

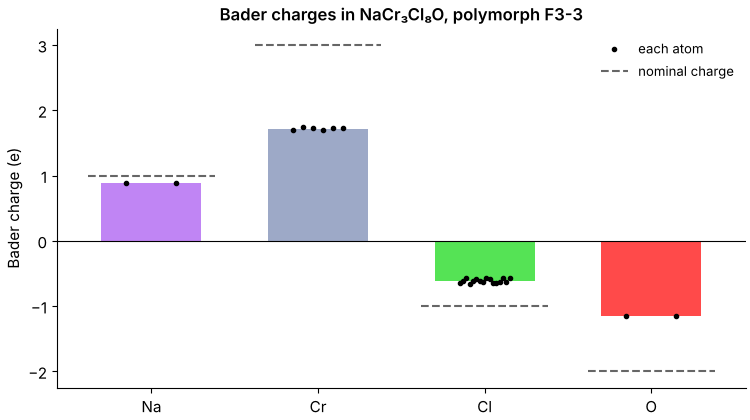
The Bader charge of each atom (dots) and each element's mean (bars), with the assumed nominal charges (dashed).

Neighbours are pairs with no third atom in the sphere that they span, and within 1.2 times either atom's nearest distance, with each distance scaled by the two covalent radii. A contact with under a fifth of the density of the densest one between the same elements is left out, as is one whose line dips twice. Along each pair's straight line the density of all electrons was interpolated, and its least value found. That lies close to the bond critical point of an unbent bond. It is low where closed shells touch, and higher where electrons are shared. Its place divides the distance into two radii.

| Pair | Distance (Å) | In the cell | Least density (e/Å³) | First radius (Å) | Second radius (Å) |
| --- | --- | --- | --- | --- | --- |
| Cr5–O1 | 1.840 | 1 | 0.921 | 0.92 | 0.92 |
| Cr3–O2 | 1.845 | 1 | 0.910 | 0.92 | 0.92 |
| Cr6–O1 | 1.852 | 1 | 0.890 | 0.91 | 0.94 |
| Cr2–O2 | 1.860 | 1 | 0.870 | 0.91 | 0.95 |
| Cr5–Cl3 | 2.314 | 1 | 0.462 | 1.02 | 1.30 |
| Cr1–Cl12 | 2.322 | 1 | 0.458 | 1.02 | 1.30 |
| Cr3–Cl5 | 2.333 | 1 | 0.448 | 1.03 | 1.31 |
| Cr2–Cl6 | 2.336 | 1 | 0.432 | 1.03 | 1.31 |
| Cr6–Cl3 | 2.336 | 1 | 0.436 | 1.03 | 1.31 |
| Cr1–Cl1 | 2.337 | 1 | 0.446 | 1.03 | 1.31 |
| Cr4–Cl10 | 2.337 | 1 | 0.448 | 1.03 | 1.31 |
| Cr1–Cl16 | 2.339 | 1 | 0.448 | 1.03 | 1.31 |
| Cr4–Cl9 | 2.339 | 1 | 0.447 | 1.03 | 1.31 |
| Cr4–Cl14 | 2.339 | 1 | 0.447 | 1.03 | 1.31 |
| Cr6–Cl14 | 2.341 | 1 | 0.433 | 1.03 | 1.31 |
| Cr3–Cl6 | 2.343 | 1 | 0.426 | 1.03 | 1.31 |
| Cr4–Cl11 | 2.344 | 1 | 0.438 | 1.03 | 1.31 |
| Cr5–Cl16 | 2.344 | 1 | 0.429 | 1.03 | 1.31 |
| Cr1–Cl7 | 2.347 | 1 | 0.435 | 1.03 | 1.31 |
| Cr4–Cl2 | 2.347 | 1 | 0.432 | 1.03 | 1.31 |
| Cr1–Cl13 | 2.354 | 1 | 0.420 | 1.04 | 1.32 |
| Cr2–Cl9 | 2.358 | 1 | 0.416 | 1.04 | 1.32 |
| Cr6–Cl10 | 2.363 | 1 | 0.410 | 1.04 | 1.32 |
| Cr4–Cl8 | 2.365 | 1 | 0.409 | 1.04 | 1.32 |
| Cr1–Cl15 | 2.371 | 1 | 0.409 | 1.04 | 1.33 |
| Cr2–Cl8 | 2.387 | 1 | 0.381 | 1.05 | 1.34 |
| Cr5–Cl13 | 2.394 | 1 | 0.374 | 1.05 | 1.34 |
| Cr6–Cl2 | 2.400 | 1 | 0.367 | 1.06 | 1.34 |
| Cr3–Cl4 | 2.409 | 1 | 0.362 | 1.06 | 1.35 |
| Cr5–Cl15 | 2.410 | 1 | 0.359 | 1.06 | 1.35 |
| Cr3–Cl7 | 2.420 | 1 | 0.355 | 1.06 | 1.36 |
| Cr2–Cl4 | 2.421 | 1 | 0.353 | 1.07 | 1.36 |
| Cr2–Cl5 | 2.456 | 1 | 0.336 | 1.08 | 1.38 |
| Cr6–Cl11 | 2.473 | 1 | 0.312 | 1.09 | 1.38 |
| Cr5–Cl12 | 2.479 | 1 | 0.307 | 1.09 | 1.39 |
| Cr3–Cl1 | 2.486 | 1 | 0.301 | 1.09 | 1.39 |
| Na1–O2 | 2.231 | 1 | 0.181 | 1.00 | 1.23 |
| Na2–O1 | 2.237 | 1 | 0.176 | 1.01 | 1.23 |
| Na2–Cl12 | 2.794 | 1 | 0.077 | 1.15 | 1.65 |
| Na1–Cl11 | 2.795 | 1 | 0.078 | 1.15 | 1.65 |
| Na1–Cl1 | 2.802 | 1 | 0.076 | 1.15 | 1.65 |
| Na2–Cl2 | 2.818 | 1 | 0.074 | 1.16 | 1.66 |
| Na2–Cl4 | 2.829 | 1 | 0.072 | 1.16 | 1.67 |
| Na1–Cl8 | 2.854 | 1 | 0.068 | 1.17 | 1.68 |
| Na2–Cl15 | 2.858 | 1 | 0.067 | 1.17 | 1.69 |
| Na1–Cl13 | 2.918 | 1 | 0.056 | 1.20 | 1.72 |

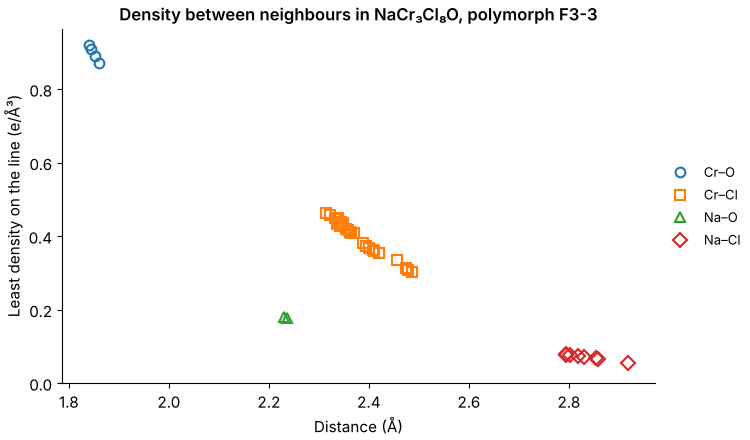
The least electron density on the straight line between each pair of neighbours, against their distance.

This is the density in e/Å³ along the densest contact of each pair of elements, against the share of the way from the first atom to the second.

| Share | Cr–O, 1.84 Å | Cr–Cl, 2.31 Å | Na–O, 2.23 Å | Na–Cl, 2.79 Å |
| --- | --- | --- | --- | --- |
| 0.15 | 17.8 | 13.5 | 12.5 | 6.61 |
| 0.20 | 12.3 | 7.74 | 5.36 | 2.21 |
| 0.25 | 7.79 | 3.59 | 2.22 | 0.743 |
| 0.30 | 4.34 | 1.6 | 0.933 | 0.268 |
| 0.35 | 2.38 | 0.788 | 0.42 | 0.117 |
| 0.40 | 1.41 | 0.51 | 0.229 | 0.0791 |
| 0.45 | 1.01 | 0.464 | 0.181 | 0.0907 |
| 0.50 | 0.921 | 0.532 | 0.213 | 0.135 |
| 0.55 | 1.03 | 0.677 | 0.311 | 0.219 |
| 0.60 | 1.32 | 0.901 | 0.493 | 0.366 |
| 0.65 | 1.81 | 1.21 | 0.817 | 0.61 |
| 0.70 | 2.56 | 1.59 | 1.39 | 0.988 |
| 0.75 | 3.64 | 1.97 | 2.34 | 1.5 |
| 0.80 | 5.06 | 2.62 | 3.85 | 2.02 |
| 0.85 | 6.89 | 7.62 | 5.94 | 3.42 |

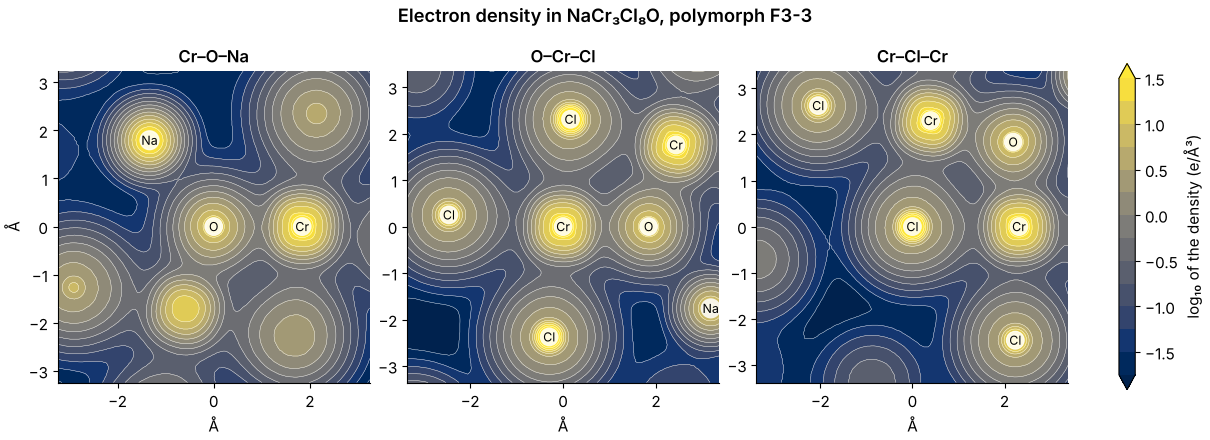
The density of all electrons in planes through Cr–O–Na, O–Cr–Cl and Cr–Cl–Cr, with contours a quarter of a decade apart. Atoms within 0.35 Å of a plane are labelled.

The electron localisation function, ELF, is near 1 where electrons pair, 0.5 in a uniform gas, and near 0 between closed shells. It was found from the smooth valence orbitals, as the mean of the two spins', on a grid of 36×50×70 points, so it is only qualitative near a nucleus, and means nothing inside the cores. These are its values along the same lines.

| Share | Cr–O | Cr–Cl | Na–O | Na–Cl |
| --- | --- | --- | --- | --- |
| 0.25 | 0.65 | 0.58 | 0.30 | 0.34 |
| 0.30 | 0.57 | 0.38 | 0.29 | 0.15 |
| 0.35 | 0.41 | 0.17 | 0.14 | 0.03 |
| 0.40 | 0.25 | 0.11 | 0.04 | 0.01 |
| 0.45 | 0.18 | 0.23 | 0.03 | 0.10 |
| 0.50 | 0.28 | 0.52 | 0.14 | 0.45 |
| 0.55 | 0.51 | 0.77 | 0.48 | 0.74 |
| 0.60 | 0.71 | 0.85 | 0.74 | 0.85 |
| 0.65 | 0.81 | 0.87 | 0.83 | 0.88 |
| 0.70 | 0.83 | 0.86 | 0.86 | 0.90 |
| 0.75 | 0.79 | 0.81 | 0.87 | 0.90 |

| Pair | Mean ELF where the density is least |
| --- | --- |
| Cr–O | 0.26 |
| Cr–Cl | 0.17 |
| Na–O | 0.03 |
| Na–Cl | 0.02 |

Its maxima above 0.6 that lie over 0.45 Å from every nucleus mark bonding pairs, lone pairs, or the closed outer shell of an anion or a cation. One this close to a heavy atom can lie inside its core. In a void with almost no density the function is unreliable. Those over 0.5 Å beyond the nearest atom's covalent radius aren't listed. This is the highest beside each site.

| Nearest site | ELF | Fractional position | Distance (Å) | Next nearest | Its distance (Å) |
| --- | --- | --- | --- | --- | --- |
| Cl16 | 0.91 | 0.639 0.940 0.671 | 0.75 | Cr1 | 2.67 |
| Cl9 | 0.91 | 0.611 0.200 0.429 | 0.79 | Cl5 | 2.74 |
| Cl10 | 0.91 | 0.222 0.300 0.514 | 0.77 | Cr6 | 2.75 |
| Cl14 | 0.91 | 0.694 0.800 0.514 | 0.75 | Cr4 | 2.71 |
| Cl3 | 0.91 | 0.361 0.880 0.586 | 0.79 | Cr6 | 2.75 |
| Cl8 | 0.91 | 0.778 0.600 0.229 | 0.73 | Cr4 | 2.68 |
| Cl15 | 0.91 | 0.583 0.620 0.829 | 0.80 | Na2 | 2.14 |
| Cl5 | 0.91 | 0.306 0.160 0.357 | 0.77 | Cr3 | 2.80 |
| Cl11 | 0.91 | 0.333 0.740 0.357 | 0.80 | Cr4 | 2.76 |
| Cl6 | 0.91 | 0.861 0.920 0.271 | 0.81 | Cl14 | 2.72 |
| Cl2 | 0.91 | 0.639 0.480 0.686 | 0.79 | Na2 | 2.13 |
| Cl7 | 0.91 | 0.722 0.200 0.929 | 0.81 | Na2 | 2.57 |
| Cl13 | 0.91 | 0.944 0.660 0.971 | 0.78 | Cr1 | 2.69 |
| Cl12 | 0.91 | 0.083 0.100 0.871 | 0.79 | Na2 | 2.47 |
| Cl1 | 0.91 | 0.278 0.900 0.086 | 0.80 | Na1 | 2.54 |
| Cl4 | 0.91 | 0.028 0.300 0.000 | 0.75 | Na2 | 2.19 |
| O2 | 0.87 | 0.500 0.400 0.171 | 0.59 | Na1 | 1.67 |
| O1 | 0.87 | 0.000 0.580 0.743 | 0.63 | Na2 | 1.67 |
| Cr2 | 0.78 | 0.806 0.300 0.243 | 0.49 | O2 | 1.65 |
| Cr3 | 0.78 | 0.500 0.160 0.171 | 0.50 | O2 | 1.61 |
| Cr6 | 0.78 | 0.111 0.600 0.586 | 0.46 | O1 | 1.66 |
| Cr5 | 0.78 | 0.111 0.760 0.800 | 0.47 | O1 | 1.69 |
| Cr4 | 0.78 | 0.722 0.540 0.429 | 0.47 | Cl11 | 2.11 |
| Cr1 | 0.78 | 0.583 0.940 0.929 | 0.47 | Cl7 | 2.06 |

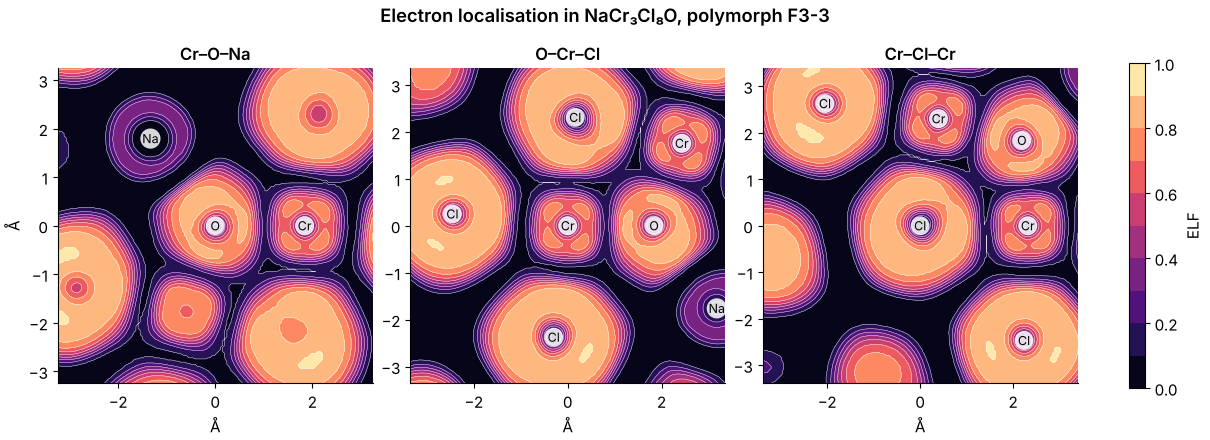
The electron localisation function of the valence electrons in planes through Cr–O–Na, O–Cr–Cl and Cr–Cl–Cr. Atoms within 0.35 Å of a plane are labelled, and values inside their cores mean nothing. Any specks or ragged edges where the density is low are numerical noise.

VASP averages an electron's electrostatic energy in the smooth density over a small sphere round each nucleus. Between atoms of one element, a lower energy tends to bind the core electrons more tightly. It isn't a core level, which also feels exchange and correlation, and the true shape of the atom's own shells inside its sphere. So calculated core levels can split by more or less. These are VASP's values in eV, with the atoms in order of atomic number.

```
 average (electrostatic) potential at core
       1-119.8708       2-119.7750       3 -50.0051       4 -49.9897       5-150.5186
       6-150.6462       7-150.3522       8-150.5816       9-149.9920      10-150.4144
      11-150.6078      12-150.7248      13-150.3649      14-150.4930      15-150.4386
      16-150.5788      17-150.8207      18-150.3950      19-150.7959      20-150.5358
      21-101.4419      22-100.7169      23-100.6569      24-101.2762      25-100.7534
      26-100.6682
```

| Site | Energy at the core (eV) | Below the element's mean (eV) | Madelung potential of the Bader charges (V) | Of the nominal charges (V) |
| --- | --- | --- | --- | --- |
| Na1 | -50.005 | +0.01 | -8.38 | -11.23 |
| Na2 | -49.990 | -0.01 | -8.44 | -11.64 |
| Cr1 | -101.442 | +0.52 | -13.31 | -22.62 |
| Cr2 | -100.717 | -0.20 | -15.26 | -25.98 |
| Cr3 | -100.657 | -0.26 | -15.18 | -25.76 |
| Cr4 | -101.276 | +0.36 | -13.54 | -23.38 |
| Cr5 | -100.753 | -0.17 | -14.86 | -25.63 |
| Cr6 | -100.668 | -0.25 | -15.03 | -25.99 |
| Cl1 | -150.519 | 0.00 | +7.26 | +11.99 |
| Cl2 | -150.646 | +0.13 | +6.87 | +11.11 |
| Cl3 | -150.352 | -0.16 | +5.38 | +9.75 |
| Cl4 | -150.582 | +0.07 | +7.33 | +11.23 |
| Cl5 | -149.992 | -0.52 | +5.63 | +9.82 |
| Cl6 | -150.414 | -0.10 | +5.97 | +10.58 |
| Cl7 | -150.608 | +0.09 | +6.85 | +11.44 |
| Cl8 | -150.725 | +0.21 | +7.17 | +11.59 |
| Cl9 | -150.365 | -0.15 | +5.52 | +10.08 |
| Cl10 | -150.493 | -0.02 | +6.15 | +10.70 |
| Cl11 | -150.439 | -0.08 | +6.89 | +11.25 |
| Cl12 | -150.579 | +0.06 | +7.27 | +11.87 |
| Cl13 | -150.821 | +0.30 | +7.51 | +12.17 |
| Cl14 | -150.395 | -0.12 | +5.74 | +10.44 |
| Cl15 | -150.796 | +0.28 | +7.38 | +11.69 |
| Cl16 | -150.536 | +0.02 | +5.91 | +10.69 |
| O1 | -119.871 | +0.05 | +15.81 | +26.40 |
| O2 | -119.775 | -0.05 | +15.66 | +26.34 |

The Madelung potentials are Ewald sums over point charges at the other nuclei. A higher one binds electrons more tightly, but it leaves out the atom's own charge and the shapes of its neighbours, so it need not follow small shifts. Their energy, E = ½ Σ qV, is -5.11 eV per atom with the Bader charges and -14.48 with the nominal ones.

## Thermal expansion and heat capacity of polymorph F3-3

The phonons here are calculated in the learned interatomic potential that was used for the structure search.

A harmonic crystal doesn't expand. A real one does because its frequencies change with strain, so that straining it can lower the phonons' free energy at the cost of some elastic energy. Two routes are taken. The first expands to first order about the static structure, which gives every direction. The second finds the least of the free energy over several volumes, which also gives the bulk modulus against temperature, but it keeps the static shape of the cell at each volume. Neither includes the change of frequency that the phonons' own amplitudes bring.

### Polymorph F3-3

The structure (P1, 26 atoms) was taken from DFT and relaxed again in the learned potential, since phonons need a structure at rest in the forces that are used. Its volume went from 20.523 to 20.498 Å³ per atom, a change of −0.1%, and the furthest that an atom moved within the cell was 0.019 Å. The conventional cell is then a = 5.917, b = 8.252 and c = 11.707 Å, with α = 79.5°, β = 89.5° and γ = 71.7°.

The force constants come from moving each of the 26 atoms of the primitive cell by ±0.02 Å along three axes, in a supercell of 2132 atoms. On a mesh of 12×8×6 wave vectors, which avoids Γ, the frequencies reach 19.36 THz and average 6.92 THz. The lowest is 0.16 THz, so none is imaginary.

The mesh's modes are spread as follows, per atom of the crystal. Each mode is divided among the elements by their shares of its kinetic energy.

| Frequency (THz) | All | O | Na | Cl | Cr |
| --- | --- | --- | --- | --- | --- |
| 0.00 to 0.65 | 0.0072 | 0.0002 | 0.0003 | 0.0043 | 0.0023 |
| 0.65 to 1.29 | 0.0407 | 0.0013 | 0.0016 | 0.0251 | 0.0127 |
| 1.29 to 1.94 | 0.1155 | 0.0034 | 0.0045 | 0.0747 | 0.0329 |
| 1.94 to 2.58 | 0.1128 | 0.0031 | 0.0064 | 0.0733 | 0.0300 |
| 2.58 to 3.23 | 0.1701 | 0.0024 | 0.0371 | 0.1041 | 0.0265 |
| 3.23 to 3.87 | 0.2489 | 0.0035 | 0.0645 | 0.1555 | 0.0254 |
| 3.87 to 4.52 | 0.2786 | 0.0047 | 0.0350 | 0.2023 | 0.0366 |
| 4.52 to 5.16 | 0.1851 | 0.0049 | 0.0207 | 0.1273 | 0.0323 |
| 5.16 to 5.81 | 0.1804 | 0.0028 | 0.0242 | 0.1130 | 0.0404 |
| 5.81 to 6.45 | 0.1221 | 0.0030 | 0.0183 | 0.0625 | 0.0383 |
| 6.45 to 7.10 | 0.1540 | 0.0030 | 0.0055 | 0.1277 | 0.0178 |
| 7.10 to 7.74 | 0.2411 | 0.0158 | 0.0034 | 0.2034 | 0.0185 |
| 7.74 to 8.39 | 0.2228 | 0.0135 | 0.0023 | 0.1904 | 0.0166 |
| 8.39 to 9.04 | 0.1424 | 0.0266 | 0.0019 | 0.0882 | 0.0257 |
| 9.04 to 9.68 | 0.2364 | 0.0063 | 0.0026 | 0.1403 | 0.0872 |
| 9.68 to 10.33 | 0.0933 | 0.0036 | 0.0011 | 0.0423 | 0.0464 |
| 10.33 to 10.97 | 0.1643 | 0.0040 | 0.0006 | 0.0649 | 0.0948 |
| 10.97 to 11.62 | 0.1012 | 0.0040 | 0.0003 | 0.0352 | 0.0617 |
| 11.62 to 12.26 | 0.0292 | 0.0003 | 0.0000 | 0.0108 | 0.0181 |
| 17.43 to 18.07 | 0.0517 | 0.0406 | 0.0003 | 0.0002 | 0.0107 |
| 18.07 to 18.72 | 0.0365 | 0.0291 | 0.0001 | 0.0002 | 0.0071 |
| 18.72 to 19.36 | 0.0657 | 0.0548 | 0.0000 | 0.0005 | 0.0103 |

#### Heat capacity and entropy

With x = hν/kT, a mode adds k·x²eˣ/(eˣ − 1)² to the heat capacity, k[x/(eˣ − 1) − ln(1 − e⁻ˣ)] to the entropy, and hν/2 + kT ln(1 − e⁻ˣ) to the free energy. These are averaged over the mesh, and given per atom. The mean square frequency is 62.71 THz², which corresponds to a Debye temperature of (h/k)·√(5⟨ν²⟩/3) = 491 K.

| T (K) | Free energy (meV) | Energy (meV) | Entropy (k) | Cv (k) | Cv (J/(g K)) |
| --- | --- | --- | --- | --- | --- |
| 0 | 42.90 | 42.90 | 0.0000 | 0.0000 | 0.0000 |
| 30 | 42.83 | 43.09 | 0.1012 | 0.2351 | 0.0531 |
| 40 | 42.70 | 43.37 | 0.1923 | 0.4113 | 0.0929 |
| 50 | 42.49 | 43.80 | 0.3045 | 0.6026 | 0.1361 |
| 75 | 41.48 | 45.62 | 0.6395 | 1.0746 | 0.2427 |
| 100 | 39.71 | 48.38 | 1.0060 | 1.4782 | 0.3339 |
| 125 | 37.15 | 51.92 | 1.3713 | 1.7935 | 0.4051 |
| 150 | 33.82 | 56.05 | 1.7204 | 2.0322 | 0.4590 |
| 200 | 25.01 | 65.56 | 2.3527 | 2.3503 | 0.5308 |
| 250 | 13.67 | 76.13 | 2.8993 | 2.5404 | 0.5738 |
| 300 | 0.13 | 87.35 | 3.3739 | 2.6606 | 0.6009 |
| 350 | −15.33 | 99.00 | 3.7904 | 2.7404 | 0.6189 |
| 400 | −32.47 | 110.93 | 4.1601 | 2.7957 | 0.6314 |
| 450 | −51.12 | 123.06 | 4.4918 | 2.8354 | 0.6404 |
| 500 | −71.13 | 135.35 | 4.7922 | 2.8647 | 0.6470 |
| 600 | −114.76 | 160.22 | 5.3183 | 2.9042 | 0.6559 |
| 700 | −162.57 | 185.36 | 5.7679 | 2.9288 | 0.6615 |
| 800 | −214.00 | 210.67 | 6.1601 | 2.9450 | 0.6651 |
| 900 | −268.61 | 236.10 | 6.5077 | 2.9563 | 0.6677 |
| 1000 | −326.06 | 261.61 | 6.8196 | 2.9645 | 0.6695 |

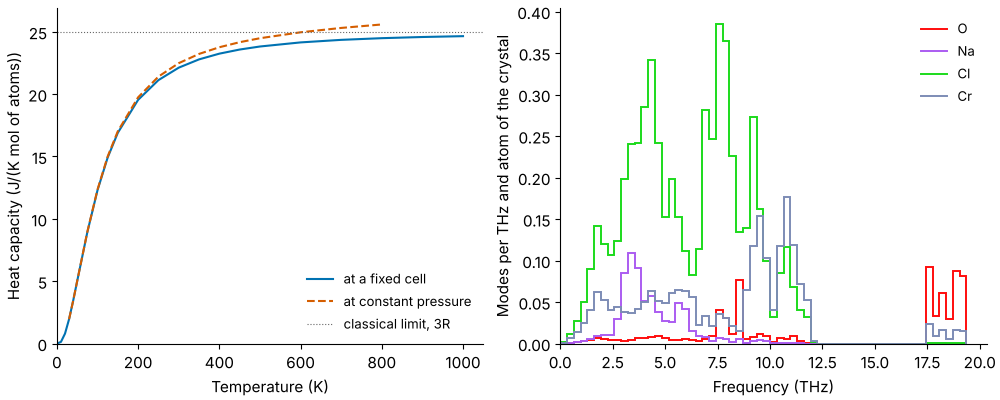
The lattice's heat capacity in F3-3 (left), and the density of the phonons from which it comes, divided among the elements by their shares of each mode's kinetic energy (right). The curve at constant pressure ends before the strain from warming passes 1.7% in the mean or 3% in one direction.

#### Stiffness

The cell was strained by ±0.6% in each of the six Voigt directions, with shears as engineering strains, and its atoms were relaxed each time. x, y and z are the Cartesian axes in which the conventional cell's unit vectors are a = (1.000, −0.001, 0.001), b = (0.315, 0.949, 0.001), c = (0.008, 0.188, 0.982). Stresses are in GPa, and positive in tension.

| Strain | xx | yy | zz | yz | xz | xy | Energy (meV/atom) | Largest shift (Å) |
| --- | --- | --- | --- | --- | --- | --- | --- | --- |
| +xx | 0.486 | 0.105 | 0.120 | 0.048 | 0.005 | 0.001 | 0.191 | 0.009 |
| −xx | −0.502 | −0.110 | −0.126 | −0.049 | −0.006 | −0.002 | 0.194 | 0.009 |
| +yy | 0.106 | 0.227 | 0.166 | 0.062 | −0.002 | 0.009 | 0.092 | 0.016 |
| −yy | −0.110 | −0.241 | −0.169 | −0.059 | 0.004 | −0.010 | 0.094 | 0.016 |
| +zz | 0.121 | 0.165 | 0.264 | 0.087 | 0.007 | −0.001 | 0.105 | 0.018 |
| −zz | −0.126 | −0.171 | −0.276 | −0.085 | −0.007 | 0.002 | 0.108 | 0.018 |
| +yz | 0.049 | 0.061 | 0.085 | 0.135 | 0.002 | 0.002 | 0.052 | 0.006 |
| −yz | −0.048 | −0.060 | −0.086 | −0.134 | −0.001 | −0.002 | 0.051 | 0.006 |
| +xz | 0.005 | −0.003 | 0.007 | 0.002 | 0.106 | 0.076 | 0.041 | 0.009 |
| −xz | −0.006 | 0.002 | −0.008 | −0.001 | −0.106 | −0.075 | 0.044 | 0.010 |
| +xy | 0.002 | 0.010 | −0.002 | 0.003 | 0.075 | 0.076 | 0.029 | 0.010 |
| −xy | −0.002 | −0.009 | 0.001 | −0.002 | −0.076 | −0.076 | 0.029 | 0.010 |

Each column of the stiffness is the difference between two such stresses over 0.012. So C₁₁ = (0.486 − (−0.502))/0.012 = 82.4 GPa. Making the matrix symmetric and giving it the relaxed structure's symmetry changes no entry by more than 0.1 GPa.

| C (GPa) | xx | yy | zz | yz | xz | xy |
| --- | --- | --- | --- | --- | --- | --- |
| xx | 82.4 | 17.9 | 20.5 | 8.1 | 0.9 | 0.3 |
| yy | 17.9 | 39.0 | 27.9 | 10.1 | −0.5 | 1.5 |
| zz | 20.5 | 27.9 | 45.1 | 14.3 | 1.2 | −0.2 |
| yz | 8.1 | 10.1 | 14.3 | 22.4 | 0.3 | 0.4 |
| xz | 0.9 | −0.5 | 1.2 | 0.3 | 17.7 | 12.6 |
| xy | 0.3 | 1.5 | −0.2 | 0.4 | 12.6 | 12.7 |

Its least eigenvalue is 2.1 GPa, so it resists every strain. Its inverse is the compliance S, and one over the sum of S's upper left nine entries is the static bulk modulus under even pressure, 26.0 GPa.

#### Grüneisen parameters

The force constants were calculated again in each of the twelve strained cells. A mode with eigenvector e and angular frequency ω then has γᵢ = −⟨e|∂D/∂εᵢ|e⟩/(2ω²) = −∂ln ω/∂εᵢ, where D is the dynamical matrix, and its volume parameter is the mean of γ along x, y and z. The optical modes at Γ are these. Modes within 0.005 THz share their mean. No separate long-range electric term is added to the phonons, so the splitting of longitudinal from transverse optical modes is missing at Γ and rough near it.

| Mode | THz | Mostly | γ xx | γ yy | γ zz | γ volume |
| --- | --- | --- | --- | --- | --- | --- |
| 4 | 1.64 | Cl 61% | 0.99 | 1.27 | 3.28 | 1.84 |
| 5 | 1.70 | Cl 57% | 2.48 | 0.57 | 0.86 | 1.30 |
| 6 | 1.72 | Cl 74% | 1.54 | 1.89 | 3.01 | 2.15 |
| 7 | 1.79 | Cl 64% | 1.52 | 0.52 | 1.44 | 1.16 |
| 8 | 2.85 | Cl 55% | 0.78 | 1.25 | 1.91 | 1.31 |
| 9 | 2.86 | Cl 70% | 0.60 | 0.93 | 1.13 | 0.89 |
| 10 | 2.99 | Cl 55% | 1.17 | 1.37 | 1.08 | 1.21 |
| 11 | 3.07 | Cl 53% | 0.95 | 1.97 | 1.19 | 1.37 |
| 12 | 3.17 | Cl 55% | 1.59 | 2.12 | 1.27 | 1.66 |
| 13 | 3.38 | Cl 86% | 0.78 | 1.14 | 1.24 | 1.05 |
| 14 | 3.48 | Cl 55% | 1.64 | 1.93 | 1.44 | 1.67 |
| 15 | 3.53 | Cl 63% | 1.51 | 1.28 | 1.96 | 1.58 |
| 16 | 3.58 | Cl 88% | 0.84 | 1.25 | 1.21 | 1.10 |
| 17 | 3.67 | Cl 77% | 0.69 | 1.09 | 1.05 | 0.94 |
| 18 | 3.79 | Cl 55% | 1.57 | 1.63 | 1.39 | 1.53 |
| 19 | 3.90 | Cl 52% | 1.27 | 1.36 | 1.58 | 1.40 |
| 20 | 3.97 | Cl 85% | 1.24 | 0.93 | 1.28 | 1.15 |
| 21 | 4.14 | Cl 82% | 1.88 | 1.58 | 1.06 | 1.51 |
| 22 | 4.23 | Cl 68% | 1.62 | 1.88 | 0.92 | 1.47 |
| 23 | 4.34 | Cl 69% | 1.60 | 1.08 | 1.32 | 1.33 |
| 24 | 4.39 | Cl 67% | 1.30 | 1.57 | 0.91 | 1.26 |
| 25 | 4.44 | Cl 65% | 1.37 | 1.41 | 0.98 | 1.25 |
| 26 | 4.55 | Cl 76% | 1.30 | 0.51 | 1.53 | 1.11 |
| 27 | 4.88 | Cl 90% | 1.44 | 0.98 | 0.90 | 1.11 |
| 28 | 4.92 | Cl 77% | 0.89 | 0.86 | 0.89 | 0.88 |
| 29 | 4.96 | Cl 59% | 0.61 | 0.48 | 0.50 | 0.53 |
| 30 | 5.14 | Cl 77% | 0.98 | 0.70 | 0.44 | 0.71 |
| 31 | 5.25 | Cl 53% | 1.11 | 0.76 | 0.99 | 0.95 |
| 32 | 5.32 | Cl 69% | 0.82 | 0.76 | 0.70 | 0.76 |
| 33 | 5.47 | Cl 46% | 1.34 | 0.71 | 0.76 | 0.93 |
| 34 | 5.53 | Cl 61% | 0.47 | 0.60 | 0.66 | 0.58 |
| 35 | 5.71 | Cl 54% | 1.00 | 0.28 | 0.30 | 0.53 |
| 36 | 6.08 | Cl 49% | 0.38 | 0.54 | 0.65 | 0.52 |
| 37 | 6.24 | Cl 44% | 0.84 | 0.69 | 0.45 | 0.66 |
| 38 | 6.35 | Cl 53% | 0.52 | 0.46 | 0.47 | 0.48 |
| 39 | 6.65 | Cl 82% | 1.67 | 1.23 | 0.98 | 1.29 |
| 40 | 6.86 | Cl 84% | 1.36 | 0.85 | 0.79 | 1.00 |
| 41 | 6.96 | Cl 86% | 1.65 | 1.24 | 1.21 | 1.37 |
| 42 | 7.08 | Cl 88% | 1.24 | 0.97 | 1.03 | 1.08 |
| 43 | 7.15 | Cl 86% | 1.39 | 0.47 | 0.72 | 0.86 |
| 44 | 7.27 | Cl 92% | 0.85 | 0.84 | 0.84 | 0.84 |
| 45 | 7.40 | Cl 91% | 0.82 | 0.95 | 0.85 | 0.87 |
| 46 | 7.49 | Cl 83% | 0.74 | 0.55 | 0.66 | 0.65 |
| 47 | 7.61 | Cl 84% | 0.41 | 0.81 | 0.89 | 0.70 |
| 48 | 7.67 | Cl 66% | 0.86 | 0.71 | 0.78 | 0.79 |
| 49 | 7.76 | Cl 79% | 0.94 | 0.76 | 0.57 | 0.76 |
| 50 | 7.80 | Cl 87% | 0.73 | 0.76 | 0.89 | 0.79 |
| 51 | 7.95 | Cl 93% | 1.43 | 0.70 | 0.69 | 0.94 |
| 52 | 8.02 | Cl 83% | 1.37 | 0.50 | 0.52 | 0.80 |
| 53 | 8.12 | Cl 89% | 1.24 | 0.91 | 0.95 | 1.03 |
| 54 | 8.26 | Cl 89% | 0.78 | 0.71 | 0.64 | 0.71 |
| 55 | 8.40 | Cl 50% | 0.63 | 0.53 | 0.59 | 0.58 |
| 56 | 8.51 | Cl 56% | 0.78 | 0.50 | 0.68 | 0.65 |
| 57 | 8.76 | Cl 54% | 1.12 | 0.51 | 0.80 | 0.81 |
| 58 | 9.00 | Cr 48% | 0.98 | 0.48 | 0.60 | 0.68 |
| 59 | 9.07 | Cl 86% | 0.74 | 0.51 | 0.53 | 0.59 |
| 60 | 9.12 | Cl 93% | 0.74 | 0.59 | 0.62 | 0.65 |
| 61 | 9.14 | Cl 58% | 1.05 | 0.42 | 0.45 | 0.64 |
| 62 | 9.35 | Cl 53% | 1.22 | 0.38 | 0.58 | 0.73 |
| 63 | 9.44 | Cl 54% | 0.69 | 0.56 | 0.65 | 0.64 |
| 64 | 9.57 | Cl 49% | 0.71 | 0.61 | 0.67 | 0.66 |
| 65 | 9.63 | Cl 49% | 0.74 | 0.50 | 0.67 | 0.63 |
| 66 | 9.89 | Cr 54% | 0.91 | 0.58 | 0.64 | 0.71 |
| 67 | 10.24 | Cr 55% | 1.17 | 0.50 | 0.48 | 0.72 |
| 68 | 10.60 | Cr 56% | 0.77 | 0.40 | 0.53 | 0.57 |
| 69 | 10.68 | Cr 55% | 0.68 | 0.42 | 0.57 | 0.56 |
| 70 | 10.71 | Cr 56% | 0.74 | 0.44 | 0.47 | 0.55 |
| 71 | 10.89 | Cr 63% | 0.54 | 0.32 | 0.51 | 0.46 |
| 72 | 11.15 | Cr 58% | 0.59 | 0.34 | 0.50 | 0.47 |
| 73 | 11.27 | Cr 62% | 0.76 | 0.35 | 0.51 | 0.54 |
| 74 | 11.60 | Cr 62% | 0.47 | 0.34 | 0.48 | 0.43 |
| 75 | 17.64 | O 79% | 1.01 | 0.25 | 0.48 | 0.58 |
| 76 | 18.09 | O 78% | 0.45 | 0.51 | 0.51 | 0.49 |
| 77 | 18.56 | O 84% | 0.77 | 0.34 | 0.41 | 0.51 |
| 78 | 19.14 | O 84% | 0.29 | 0.41 | 0.42 | 0.38 |

Over the whole mesh, with the branches numbered by frequency at each wave vector:

| Branch | Range (THz) | Mean γ | Its standard deviation | Heat capacity at 300 K (k) | Mostly |
| --- | --- | --- | --- | --- | --- |
| 1 | 0.16 to 1.71 | 1.43 | 0.77 | 0.997 | Cl 65% |
| 2 | 0.30 to 1.89 | 1.43 | 0.63 | 0.996 | Cl 64% |
| 3 | 0.42 to 2.10 | 1.45 | 0.54 | 0.994 | Cl 63% |
| 4 | 1.18 to 2.22 | 1.46 | 0.56 | 0.993 | Cl 62% |
| 5 | 1.39 to 2.42 | 1.27 | 0.47 | 0.992 | Cl 64% |
| 6 | 1.68 to 2.61 | 1.22 | 0.51 | 0.990 | Cl 67% |
| 7 | 1.82 to 2.81 | 1.08 | 0.27 | 0.988 | Cl 64% |
| 8 | 2.17 to 2.88 | 1.12 | 0.19 | 0.985 | Cl 61% |
| 9 | 2.38 to 3.02 | 1.05 | 0.14 | 0.984 | Cl 62% |
| 10 | 2.86 to 3.18 | 1.22 | 0.19 | 0.981 | Cl 60% |
| 11 | 2.96 to 3.20 | 1.34 | 0.27 | 0.979 | Cl 58% |
| 12 | 3.09 to 3.39 | 1.27 | 0.22 | 0.978 | Cl 66% |
| 13 | 3.21 to 3.48 | 1.35 | 0.24 | 0.977 | Cl 66% |
| 14 | 3.33 to 3.57 | 1.54 | 0.24 | 0.975 | Cl 59% |
| 15 | 3.40 to 3.63 | 1.58 | 0.24 | 0.974 | Cl 60% |
| 16 | 3.49 to 3.72 | 1.49 | 0.24 | 0.973 | Cl 62% |
| 17 | 3.60 to 3.79 | 1.42 | 0.26 | 0.971 | Cl 63% |
| 18 | 3.66 to 3.96 | 1.36 | 0.22 | 0.970 | Cl 65% |
| 19 | 3.73 to 4.05 | 1.27 | 0.20 | 0.968 | Cl 71% |
| 20 | 3.76 to 4.14 | 1.16 | 0.18 | 0.966 | Cl 73% |
| 21 | 3.91 to 4.23 | 1.15 | 0.18 | 0.965 | Cl 74% |
| 22 | 4.07 to 4.33 | 1.15 | 0.19 | 0.963 | Cl 72% |
| 23 | 4.16 to 4.42 | 1.11 | 0.19 | 0.962 | Cl 73% |
| 24 | 4.27 to 4.49 | 1.12 | 0.18 | 0.960 | Cl 73% |
| 25 | 4.35 to 4.58 | 1.11 | 0.18 | 0.959 | Cl 73% |
| 26 | 4.45 to 4.68 | 1.11 | 0.16 | 0.957 | Cl 72% |
| 27 | 4.53 to 4.85 | 1.10 | 0.20 | 0.955 | Cl 72% |
| 28 | 4.63 to 4.97 | 1.08 | 0.14 | 0.953 | Cl 71% |
| 29 | 4.72 to 5.05 | 1.00 | 0.13 | 0.950 | Cl 67% |
| 30 | 4.80 to 5.26 | 0.91 | 0.18 | 0.947 | Cl 63% |
| 31 | 4.89 to 5.36 | 0.86 | 0.17 | 0.944 | Cl 70% |
| 32 | 5.10 to 5.47 | 0.80 | 0.18 | 0.942 | Cl 68% |
| 33 | 5.18 to 5.62 | 0.70 | 0.12 | 0.939 | Cl 59% |
| 34 | 5.40 to 5.74 | 0.83 | 0.13 | 0.936 | Cl 56% |
| 35 | 5.59 to 5.88 | 0.62 | 0.12 | 0.933 | Cl 58% |
| 36 | 5.74 to 6.10 | 0.62 | 0.11 | 0.928 | Cl 50% |
| 37 | 5.92 to 6.29 | 0.63 | 0.09 | 0.924 | Cl 50% |
| 38 | 6.17 to 6.37 | 0.67 | 0.09 | 0.920 | Cl 53% |
| 39 | 6.46 to 6.70 | 1.07 | 0.14 | 0.913 | Cl 75% |
| 40 | 6.67 to 6.86 | 1.04 | 0.08 | 0.907 | Cl 83% |
| 41 | 6.89 to 7.02 | 1.19 | 0.12 | 0.903 | Cl 88% |
| 42 | 7.03 to 7.10 | 1.09 | 0.05 | 0.900 | Cl 86% |
| 43 | 7.10 to 7.21 | 1.00 | 0.09 | 0.897 | Cl 85% |
| 44 | 7.26 to 7.39 | 0.83 | 0.02 | 0.893 | Cl 91% |
| 45 | 7.35 to 7.49 | 0.78 | 0.05 | 0.890 | Cl 85% |
| 46 | 7.46 to 7.55 | 0.73 | 0.06 | 0.888 | Cl 86% |
| 47 | 7.52 to 7.68 | 0.78 | 0.09 | 0.886 | Cl 80% |
| 48 | 7.57 to 7.74 | 0.78 | 0.04 | 0.884 | Cl 81% |
| 49 | 7.72 to 7.80 | 0.81 | 0.03 | 0.881 | Cl 81% |
| 50 | 7.76 to 7.86 | 0.76 | 0.03 | 0.879 | Cl 80% |
| 51 | 7.90 to 7.99 | 0.75 | 0.08 | 0.875 | Cl 89% |
| 52 | 7.99 to 8.09 | 0.84 | 0.04 | 0.873 | Cl 88% |
| 53 | 8.10 to 8.20 | 0.84 | 0.11 | 0.870 | Cl 89% |
| 54 | 8.25 to 8.31 | 0.75 | 0.03 | 0.866 | Cl 88% |
| 55 | 8.38 to 8.48 | 0.56 | 0.03 | 0.861 | Cl 57% |
| 56 | 8.51 to 8.60 | 0.55 | 0.05 | 0.857 | Cl 59% |
| 57 | 8.75 to 8.79 | 0.84 | 0.02 | 0.851 | Cl 49% |
| 58 | 8.99 to 9.05 | 0.58 | 0.02 | 0.843 | Cl 89% |
| 59 | 9.05 to 9.11 | 0.63 | 0.03 | 0.841 | Cl 87% |
| 60 | 9.09 to 9.27 | 0.67 | 0.02 | 0.838 | Cl 61% |
| 61 | 9.12 to 9.36 | 0.67 | 0.02 | 0.836 | Cl 53% |
| 62 | 9.32 to 9.46 | 0.66 | 0.02 | 0.831 | Cl 51% |
| 63 | 9.43 to 9.62 | 0.66 | 0.03 | 0.827 | Cl 49% |
| 64 | 9.57 to 9.74 | 0.66 | 0.03 | 0.823 | Cl 48% |
| 65 | 9.63 to 9.92 | 0.65 | 0.02 | 0.819 | Cl 48% |
| 66 | 9.89 to 10.12 | 0.59 | 0.05 | 0.812 | Cr 51% |
| 67 | 10.23 to 10.55 | 0.66 | 0.05 | 0.799 | Cr 56% |
| 68 | 10.44 to 10.66 | 0.61 | 0.04 | 0.793 | Cr 56% |
| 69 | 10.61 to 10.83 | 0.57 | 0.03 | 0.787 | Cr 58% |
| 70 | 10.68 to 10.99 | 0.55 | 0.03 | 0.783 | Cr 59% |
| 71 | 10.84 to 11.11 | 0.51 | 0.03 | 0.779 | Cr 59% |
| 72 | 11.08 to 11.33 | 0.50 | 0.02 | 0.771 | Cr 61% |
| 73 | 11.17 to 11.53 | 0.49 | 0.02 | 0.765 | Cr 61% |
| 74 | 11.55 to 12.00 | 0.44 | 0.02 | 0.753 | Cr 62% |
| 75 | 17.63 to 17.75 | 0.58 | 0.00 | 0.533 | O 79% |
| 76 | 18.04 to 18.13 | 0.49 | 0.01 | 0.520 | O 78% |
| 77 | 18.57 to 19.02 | 0.47 | 0.02 | 0.494 | O 84% |
| 78 | 18.98 to 19.36 | 0.39 | 0.02 | 0.483 | O 83% |

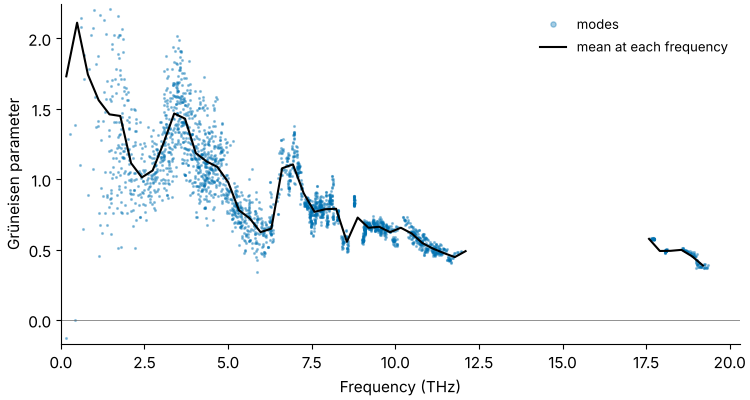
The volume Grüneisen parameters of 2,500 modes of F3-3 picked at random from the mesh, of which 18 lie outside the plot. A positive one softens as the crystal swells. Modes with a negative one hold 0.0% of the heat capacity at 300 K.

#### Expansion to first order

Warming at a fixed cell builds up a thermal pressure, positive in compression, whose slope with temperature is Σ c·γᵢ/V over the modes, where c is a mode's heat capacity. Letting the cell yield turns that into α = S·Σ c·γ/V. At 300 K, Cv = 2.6606 k per atom and V = 20.498 Å³ per atom, so Cv/V = 1.7920 MPa/K.

| Direction | γ, weighted by heat capacity | Thermal pressure's slope (MPa/K) | α (10⁻⁶/K) |
| --- | --- | --- | --- |
| xx | 1.021 | 1.831 | 13.47 |
| yy | 0.903 | 1.618 | 28.67 |
| zz | 0.899 | 1.611 | 18.19 |
| yz | 0.098 | 0.176 | −21.37 |
| xz | 0.011 | 0.020 | 13.76 |
| xy | −0.018 | −0.032 | −18.89 |

The first three add up to a volume coefficient of 60.3×10⁻⁶/K, and the shears are engineering strains. The tensor's principal values are 8.2, 11.7, 40.4×10⁻⁶/K. Zero-point motion alone swells the static cell by 0.82% in volume. The heat capacity at constant pressure adds T·V·α·C·α, which is 0.0434 k per atom at 300 K.

| T (K) | γ = αBV/Cv | α along a (10⁻⁶/K) | along b | along c | α volume | Volume over the static one (%) | Cp (J/(K mol of atoms)) |
| --- | --- | --- | --- | --- | --- | --- | --- |
| 30 | 1.588 | 0.83 | 4.70 | 2.60 | 9.69 | 0.832 | 1.956 |
| 40 | 1.436 | 1.75 | 6.81 | 3.77 | 15.32 | 0.844 | 3.423 |
| 50 | 1.332 | 2.79 | 8.76 | 4.87 | 20.82 | 0.862 | 5.017 |
| 75 | 1.161 | 5.37 | 12.64 | 7.27 | 32.35 | 0.929 | 8.960 |
| 100 | 1.060 | 7.53 | 15.33 | 9.21 | 40.64 | 1.021 | 12.344 |
| 125 | 0.999 | 9.18 | 17.17 | 10.70 | 46.46 | 1.131 | 15.000 |
| 150 | 0.959 | 10.40 | 18.46 | 11.82 | 50.56 | 1.252 | 17.022 |
| 200 | 0.914 | 12.00 | 20.06 | 13.28 | 55.69 | 1.519 | 19.745 |
| 250 | 0.889 | 12.93 | 20.96 | 14.15 | 58.57 | 1.805 | 21.405 |
| 300 | 0.874 | 13.51 | 21.51 | 14.69 | 60.33 | 2.103 | 22.482 |
| 350 | 0.865 | 13.88 | 21.86 | 15.04 | 61.47 | 2.408 | 23.223 |
| 400 | 0.858 | 14.14 | 22.11 | 15.28 | 62.24 | 2.717 | 23.759 |
| 450 | 0.854 | 14.33 | 22.28 | 15.46 | 62.79 | 3.030 | 24.164 |
| 500 | 0.851 | 14.46 | 22.41 | 15.59 | 63.20 | 3.345 | 24.482 |
| 600 | 0.846 | 14.65 | 22.57 | 15.76 | 63.74 | 3.980 | 24.957 |
| 700 | 0.843 | 14.76 | 22.68 | 15.87 | 64.07 | 4.619 | 25.307 |
| 800 | 0.842 | 14.83 | 22.75 | 15.94 | 64.29 | 5.261 | 25.587 |

Under 30 K the mesh is too coarse for the few modes that count. By 900 K the strain from warming has passed 1.7% in the mean or 3% in one direction, and a theory of first order gives no value.

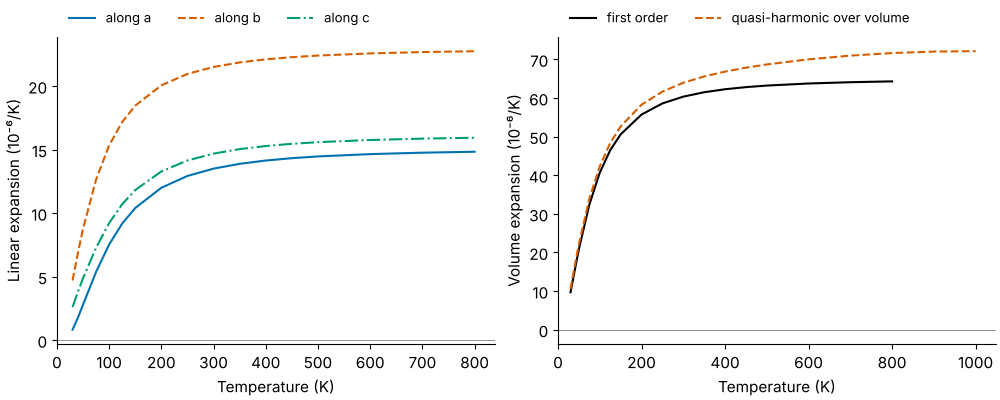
The coefficients of thermal expansion of F3-3, along the conventional cell's axes to first order (left) and of its volume (right). The first-order curves end before the strain from warming passes 1.7% in the mean or 3% in one direction. The quasi-harmonic curve ends where its least free energy leaves the volumes in the fit, or at 1,000 K.

#### The quasi-harmonic approximation over volume

At each of these volumes the cell's shape and the atoms were relaxed in the static potential, and the phonons were calculated again. Energies are in meV per atom, the static one being measured from the static minimum.

| Change (%) | Volume (Å³/atom) | Static energy | Static pressure (GPa) | Lowest mode (THz) | Mean (THz) | Phonons' free energy at 0 K | 300 K | 600 K | 900 K | In the fit |
| --- | --- | --- | --- | --- | --- | --- | --- | --- | --- | --- |
| −3.5 | 19.781 | 2.27 | 1.069 | 0.19 | 7.083 | 43.94 | 2.66 | −109.98 | −261.53 | yes |
| −2.0 | 20.088 | 0.71 | 0.570 | 0.18 | 7.007 | 43.47 | 1.55 | −112.08 | −264.64 | yes |
| −1.0 | 20.293 | 0.17 | 0.272 | 0.16 | 6.960 | 43.18 | 0.82 | −113.44 | −266.66 | yes |
| 0.0 | 20.498 | 0.00 | 0.000 | 0.16 | 6.916 | 42.90 | 0.13 | −114.76 | −268.61 | yes |
| 1.0 | 20.703 | 0.16 | −0.248 | 0.15 | 6.872 | 42.63 | −0.58 | −116.09 | −270.59 | yes |
| 2.0 | 20.908 | 0.62 | −0.470 | 0.14 | 6.832 | 42.38 | −1.26 | −117.39 | −272.53 | yes |
| 3.5 | 21.216 | 1.81 | −0.760 | 0.12 | 6.775 | 42.03 | −2.25 | −119.28 | −275.33 | yes |
| 5.0 | 21.523 | 3.51 | −1.005 | 0.11 | 6.728 | 41.74 | −3.08 | −120.87 | −277.70 | yes |
| 7.0 | 21.933 | 6.43 | −1.265 | 0.10 | 6.672 | 41.39 | −4.18 | −122.99 | −280.84 | yes |
| 9.5 | 22.446 | 10.87 | −1.486 | 0.07 | 6.615 | 41.04 | −5.42 | −125.38 | −284.41 | yes |

The static energy is fitted by a third-order Birch–Murnaghan curve, which gives the calculated pressures within 0.02 GPa, and the phonons' free energy by a parabola, which misses it at 300 K by at most 0.051 meV per atom. Their sum F is least at the equilibrium volume. There B = V·∂²F/∂V², α = (∂s/∂V)/B with s the entropy, and Cp = Cv + T·V·B·α².

| T (K) | Volume (Å³/atom) | B (GPa) | α volume (10⁻⁶/K) | The same to first order | Cp (J/(K mol of atoms)) |
| --- | --- | --- | --- | --- | --- |
| 0 | 20.6623 | 25.3 | 0.0 | 0.0 | 0.000 |
| 50 | 20.6717 | 25.1 | 22.1 | 20.8 | 5.096 |
| 75 | 20.6863 | 24.9 | 33.9 | 32.4 | 9.052 |
| 100 | 20.7056 | 24.7 | 42.3 | 40.6 | 12.436 |
| 125 | 20.7296 | 24.5 | 48.3 | 46.5 | 15.088 |
| 150 | 20.7556 | 24.3 | 52.6 | 50.6 | 17.104 |
| 200 | 20.8136 | 23.9 | 58.2 | 55.7 | 19.814 |
| 250 | 20.8762 | 23.4 | 61.6 | 58.6 | 21.463 |
| 300 | 20.9421 | 23.0 | 63.9 | 60.3 | 22.530 |
| 350 | 21.0101 | 22.5 | 65.6 | 61.5 | 23.261 |
| 400 | 21.0794 | 22.1 | 66.8 | 62.2 | 23.788 |
| 450 | 21.1506 | 21.7 | 67.8 | 62.8 | 24.184 |
| 500 | 21.2226 | 21.2 | 68.7 | 63.2 | 24.493 |
| 600 | 21.3705 | 20.4 | 70.0 | 63.7 | 24.949 |
| 700 | 21.5217 | 19.7 | 71.0 | 64.1 | 25.275 |
| 800 | 21.6756 | 19.0 | 71.6 | 64.3 | 25.525 |
| 900 | 21.8322 | 18.3 | 72.0 | none | 25.724 |
| 1000 | 21.9901 | 17.8 | 72.1 | none | 25.887 |

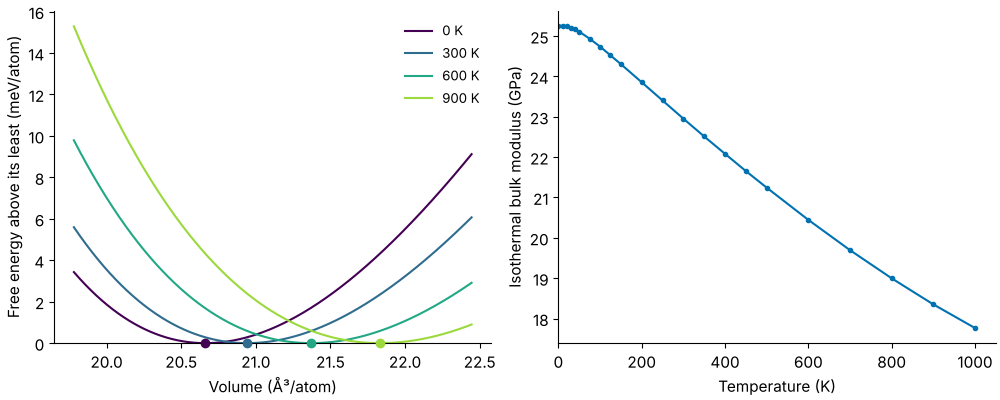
The fitted quasi-harmonic free energy of F3-3 against volume, each curve measured from its own lowest value, with a dot on each minimum that lies inside the range (left). The bulk modulus is the curvature at the minimum (right).

#### Error bars

The first-order calculation was repeated with a supercell of 832 atoms, a mesh of 8×6×4 and strains of ±1.0%. Its lowest mode is 0.23 THz. At 300 K the two runs give the following.

| Run | α along a (10⁻⁶/K) | along b | along c | α volume | γ = αBV/Cv | Static B (GPa) | Cp (J/(K mol of atoms)) | Entropy (J/(K mol of atoms)) |
| --- | --- | --- | --- | --- | --- | --- | --- | --- |
| Main | 13.51 | 21.51 | 14.69 | 60.33 | 0.87 | 25.97 | 22.48 | 28.05 |
| Repeated | 13.06 | 21.48 | 14.51 | 60.83 | 0.88 | 25.95 | 22.49 | 28.05 |

The fit over volume was repeated without an outer volume.

| Fit | B (GPa) | α volume (10⁻⁶/K) |
| --- | --- | --- |
| All volumes | 22.95 | 63.92 |
| Without the smallest | 23.14 | 63.81 |
| Without the largest | 22.96 | 64.00 |

The potential was tested against r²SCAN+rVV10 (with one collinear order of the spins, and U = 2.20 eV on Cr, from the calculation of U) in a cell of 26 atoms of F3-3, at rest and with every atom moved at random by about 0.06 Å along each axis, one way and then the opposite way. The part of the forces that changes sign is harmonic, and the part that keeps its sign is anharmonic.

| Part | DFT's rms force (eV/Å) | The potential's over DFT's, by least squares | Rms miss |
| --- | --- | --- | --- |
| Harmonic | 0.8760 | 0.95 | 6% |
| Anharmonic | 0.2127 | 0.97 | 5% |

Scaling each set of constants to match DFT gives a further row. The expansion goes as the cubic constants over the square of the harmonic ones, γ as their plain ratio, B as the harmonic ones, and the entropy as −1.5R times their logarithm.

| Value | Source | Arithmetic | Change |
| --- | --- | --- | --- |
| Volume expansion, first order (10⁻⁶/K) | supercell, mesh and strain | 60.83 − 60.33 | 0.50 |
| Volume expansion, first order (10⁻⁶/K) | the two theories | 63.92 − 60.33 | 3.59 |
| Volume expansion, first order (10⁻⁶/K) | the potential against DFT | 60.33 × (0.95²/0.97 − 1) | −4.20 |
| Volume expansion, quasi-harmonic over volume (10⁻⁶/K) | the two theories | 60.33 − 63.92 | −3.59 |
| Volume expansion, quasi-harmonic over volume (10⁻⁶/K) | the fit's range | 63.81 − 63.92 | −0.11 |
| Volume expansion, quasi-harmonic over volume (10⁻⁶/K) | the potential against DFT | 63.92 × (0.95²/0.97 − 1) | −4.45 |
| Grüneisen parameter, αBV/Cv | supercell, mesh and strain | 0.88 − 0.87 | 0.01 |
| Grüneisen parameter, αBV/Cv | the two theories | 3.59 × 0.0145, which is BV/Cv in 10⁶ K | 0.05 |
| Grüneisen parameter, αBV/Cv | the potential against DFT | 0.87 × (0.95/0.97 − 1) | −0.02 |
| Cp (J/(K mol of atoms)) | supercell, mesh and strain | 22.49 − 22.48 | 0.01 |
| Cp (J/(K mol of atoms)) | the expansion's bar | 2 × 5.55/60.33 × 0.36, which is Cp − Cv | 0.07 |
| Vibrational entropy (J/(K mol of atoms)) | supercell, mesh and strain | 28.05 − 28.05 | 0.00 |
| Vibrational entropy (J/(K mol of atoms)) | the potential against DFT | 1.5R × ln 0.95 | −0.64 |
| Static bulk modulus (GPa) | supercell, mesh and strain | 25.95 − 25.97 | −0.02 |
| Static bulk modulus (GPa) | the potential against DFT | 25.97 × (1/0.95 − 1) | 1.37 |
| Bulk modulus, quasi-harmonic over volume (GPa) | the fit's range | 23.14 − 22.95 | 0.19 |
| Bulk modulus, quasi-harmonic over volume (GPa) | the potential against DFT | 22.95 × (1/0.95 − 1) | 1.21 |

A value's bar is the root of the sum of the squares of its changes, and at least one in the last place that is printed.

### The polymorph's values

| At 300 K | Value | Error bar | The bar covers |
| --- | --- | --- | --- |
| Volume expansion, first order (10⁻⁶/K) | 60.3 | ±5.5 | supercell, mesh and strain; the two theories; the potential against DFT |
| Volume expansion, quasi-harmonic over volume (10⁻⁶/K) | 63.9 | ±5.7 | the two theories; the fit's range; the potential against DFT |
| Grüneisen parameter, αBV/Cv | 0.87 | ±0.05 | supercell, mesh and strain; the two theories; the potential against DFT |
| Cp (J/(K mol of atoms)) | 22.48 | ±0.07 | supercell, mesh and strain; the expansion's bar |
| Vibrational entropy (J/(K mol of atoms)) | 28.05 | ±0.64 | supercell, mesh and strain; the potential against DFT |
| Static bulk modulus (GPa) | 26.0 | ±1.4 | supercell, mesh and strain; the potential against DFT |
| Bulk modulus, quasi-harmonic over volume (GPa) | 23.0 | ±1.2 | the fit's range; the potential against DFT |
| Cp (J/(g K)) | 0.611 | ±0.002 | supercell, mesh and strain; the expansion's bar |
| Debye temperature of the hot limit, from the mean square frequency (K) | 491 | not calculated | nothing |

The linear expansion of F3-3 at 300 K, to first order and in 10⁻⁶/K, is:

| Run | Along a | Along b | Along c | Least principal value | Middle | Greatest |
| --- | --- | --- | --- | --- | --- | --- |
| Main | 13.5 | 21.5 | 14.7 | 8.2 | 11.7 | 40.4 |
| Repeated with other settings | 13.1 | 21.5 | 14.5 | 6.2 | 11.8 | 42.9 |

As a test, six supercells were drawn from the harmonic phonons' own distribution of displacements, with zero-point motion. This is the rms force that the harmonic constants miss in them, as a share of the whole, at the first of 100, 300 and 600 K where it passes 40%. The test's supercell is smaller than the phonons', and has harmonic constants of its own. A large share need not shift an element's mean frequency much.

| T (K) | All atoms of F3-3 | O | Na | Cl | Cr |
| --- | --- | --- | --- | --- | --- |
| 300 | 22% | 20% | 44% | 23% | 21% |

No bar covers anharmonicity beyond the quasi-harmonic level or the functional's error. The test against DFT enters only as overall ratios of the forces in a fixed cell, and strains nothing, so the potential's error can be far over these bars, most of all in the bulk modulus. The potential has no spins, so magnetic order, its heat capacity and its coupling to the lattice are left out. For Na in F3-3 44% of the rms force isn't harmonic at 300 K, so that element's motion is rough from there. No separate long-range electric term is added to the phonons, so the splitting of longitudinal from transverse optical modes is missing at Γ and rough near it. Values above room temperature assume that the phase survives.

## Thermal conductivity of the lattice of polymorph F3-3

The phonons here are calculated in the learned interatomic potential that was used for the structure search.

Phonons carry heat in two ways. Each mode travels as a particle until it is scattered, which gives κ = Σ c·v·v·τ/V from its heat capacity c, group velocity v and lifetime τ. Where branches lie closer together than their widths, heat also passes between them like a wave. That second part, the coherence, comes from the terms of the Green–Kubo formula that join two different branches at one wave vector, each weighted by a Lorentzian of their difference in frequency with the sum of their widths. It is negligible in simple crystals, but its share grows with temperature, and it can dominate in large or soft cells. Both need the modes' widths, and so the cubic part of the energy.

### Polymorph F3-3

The structure (26 atoms in the primitive cell) is at rest in the potential, and its harmonic constants come from a supercell of 2132 atoms.

#### How anharmonic it is

Six supercells were drawn at each temperature from the harmonic phonons' own distribution of displacements, with zero-point motion and without modes under 0.3 THz. The measure is the rms of the force that the harmonic constants miss, over the rms of the whole force. The test's supercell is smaller than the phonons', and has harmonic constants of its own. Perturbation theory is taken here to be rough where that passes 0.4.

| T (K) | All atoms | O | Na | Cl | Cr |
| --- | --- | --- | --- | --- | --- |
| 100 | 0.167 | 0.163 | 0.290 | 0.167 | 0.162 |
| 300 | 0.224 | 0.203 | 0.443 | 0.226 | 0.209 |
| 600 | 0.300 | 0.284 | 0.562 | 0.299 | 0.282 |

#### Third-order force constants

Each atom of the primitive cell was moved by ±0.03 Å along each axis, together with each atom within 5.73 Å of it, in a supercell of 130 atoms. That took 33,552 supercells. From the force F on a third atom, Φ = −[F(+,+) − F(+,−) − F(−,+) + F(−,−)]/(4h²), where h is the step. The constants were kept for the 16,148 ordered sets of three atoms, the first in the primitive cell, that all lie within that range of one another. They should not depend on the order of the three, and averaging over the orders changed them by 1.41%. They should also sum to zero over any one atom, since moving the whole crystal costs nothing. The cut-off breaks that rule slightly, and restoring it changed them by 0.86%.

#### Widths

A mode decays into two others, or merges with one, at a rate given by the golden rule, and its width is that rate over 2π. The sum runs over a mesh of 216 wave vectors, of which 110 are distinct, with tetrahedra for the conservation of energy. Natural isotopes add a width that doesn't depend on temperature. Widths here are full widths in THz, and a lifetime is τ = 1/(2π × width). These are the optical modes at Γ. The rule fails for a mode that is wider than its frequency, and overstates the isotopes' width in a flat branch. No separate long-range electric term is added to the phonons, so the splitting of longitudinal from transverse optical modes is missing at Γ and rough near it.

| Mode | THz | Width at 100 K | 300 K | 600 K | From isotopes | Lifetime at 300 K (ps) |
| --- | --- | --- | --- | --- | --- | --- |
| 4 | 1.64 | 0.0065 | 0.0251 | 0.0518 | 0.0002 | 6.30 |
| 5 | 1.70 | 0.0064 | 0.0248 | 0.0511 | 0.0001 | 6.39 |
| 6 | 1.72 | 0.0077 | 0.0287 | 0.0587 | 0.0002 | 5.51 |
| 7 | 1.79 | 0.0083 | 0.0321 | 0.0661 | 0.0002 | 4.93 |
| 8 | 2.85 | 0.0148 | 0.0565 | 0.1162 | 0.0004 | 2.80 |
| 9 | 2.86 | 0.0163 | 0.0618 | 0.1270 | 0.0005 | 2.56 |
| 10 | 2.99 | 0.0267 | 0.1016 | 0.2089 | 0.0008 | 1.55 |
| 11 | 3.07 | 0.0190 | 0.0723 | 0.1487 | 0.0008 | 2.18 |
| 12 | 3.17 | 0.0234 | 0.0894 | 0.1838 | 0.0014 | 1.75 |
| 13 | 3.38 | 0.0103 | 0.0401 | 0.0827 | 0.0019 | 3.79 |
| 14 | 3.48 | 0.0262 | 0.1011 | 0.2083 | 0.0025 | 1.54 |
| 15 | 3.53 | 0.0239 | 0.0924 | 0.1904 | 0.0025 | 1.68 |
| 16 | 3.58 | 0.0155 | 0.0586 | 0.1207 | 0.0050 | 2.50 |
| 17 | 3.67 | 0.0180 | 0.0681 | 0.1401 | 0.0040 | 2.21 |
| 18 | 3.79 | 0.0302 | 0.1176 | 0.2425 | 0.0015 | 1.34 |
| 19 | 3.90 | 0.0228 | 0.0867 | 0.1787 | 0.0028 | 1.78 |
| 20 | 3.97 | 0.0154 | 0.0577 | 0.1187 | 0.0033 | 2.61 |
| 21 | 4.14 | 0.0241 | 0.0869 | 0.1779 | 0.0065 | 1.70 |
| 22 | 4.23 | 0.0282 | 0.1023 | 0.2098 | 0.0045 | 1.49 |
| 23 | 4.34 | 0.0313 | 0.1084 | 0.2209 | 0.0047 | 1.41 |
| 24 | 4.39 | 0.0358 | 0.1232 | 0.2508 | 0.0052 | 1.24 |
| 25 | 4.44 | 0.0274 | 0.0980 | 0.2006 | 0.0033 | 1.57 |
| 26 | 4.55 | 0.0312 | 0.1057 | 0.2150 | 0.0051 | 1.44 |
| 27 | 4.88 | 0.0183 | 0.0614 | 0.1248 | 0.0039 | 2.44 |
| 28 | 4.92 | 0.0197 | 0.0681 | 0.1389 | 0.0031 | 2.23 |
| 29 | 4.96 | 0.0133 | 0.0460 | 0.0940 | 0.0022 | 3.30 |
| 30 | 5.14 | 0.0166 | 0.0557 | 0.1132 | 0.0044 | 2.65 |
| 31 | 5.25 | 0.0285 | 0.0895 | 0.1808 | 0.0039 | 1.70 |
| 32 | 5.32 | 0.0229 | 0.0737 | 0.1493 | 0.0043 | 2.04 |
| 33 | 5.47 | 0.0260 | 0.0893 | 0.1826 | 0.0010 | 1.76 |
| 34 | 5.53 | 0.0209 | 0.0663 | 0.1339 | 0.0040 | 2.27 |
| 35 | 5.71 | 0.0312 | 0.0975 | 0.1968 | 0.0008 | 1.62 |
| 36 | 6.08 | 0.0337 | 0.0999 | 0.2003 | 0.0032 | 1.54 |
| 37 | 6.24 | 0.0640 | 0.1810 | 0.3609 | 0.0042 | 0.859 |
| 38 | 6.35 | 0.0478 | 0.1362 | 0.2718 | 0.0033 | 1.14 |
| 39 | 6.65 | 0.0676 | 0.1918 | 0.3825 | 0.0016 | 0.823 |
| 40 | 6.86 | 0.0525 | 0.1499 | 0.2994 | 0.0142 | 0.970 |
| 41 | 6.96 | 0.0383 | 0.1139 | 0.2287 | 0.1292 | 0.655 |
| 42 | 7.08 | 0.0509 | 0.1484 | 0.2971 | 0.1177 | 0.598 |
| 43 | 7.15 | 0.0396 | 0.1157 | 0.2341 | 0.0157 | 1.21 |
| 44 | 7.27 | 0.0433 | 0.1235 | 0.2469 | 0.0196 | 1.11 |
| 45 | 7.40 | 0.0263 | 0.0798 | 0.1609 | 0.0253 | 1.51 |
| 46 | 7.49 | 0.0367 | 0.1040 | 0.2079 | 0.0477 | 1.05 |
| 47 | 7.61 | 0.0375 | 0.1058 | 0.2123 | 0.0279 | 1.19 |
| 48 | 7.67 | 0.0479 | 0.1294 | 0.2576 | 0.0244 | 1.03 |
| 49 | 7.76 | 0.0499 | 0.1351 | 0.2690 | 0.0543 | 0.840 |
| 50 | 7.80 | 0.0350 | 0.0969 | 0.1936 | 0.0342 | 1.21 |
| 51 | 7.95 | 0.0433 | 0.1153 | 0.2285 | 0.0761 | 0.831 |
| 52 | 8.02 | 0.0539 | 0.1418 | 0.2808 | 0.0732 | 0.740 |
| 53 | 8.12 | 0.0405 | 0.1116 | 0.2233 | 0.1589 | 0.588 |
| 54 | 8.26 | 0.0626 | 0.1604 | 0.3164 | 0.0313 | 0.830 |
| 55 | 8.40 | 0.0294 | 0.0855 | 0.1751 | 0.0291 | 1.39 |
| 56 | 8.51 | 0.0308 | 0.0814 | 0.1619 | 0.0000 | 1.95 |
| 57 | 8.76 | 0.0243 | 0.0691 | 0.1387 | 0.0199 | 1.79 |
| 58 | 9.00 | 0.0348 | 0.1003 | 0.2051 | 0.0043 | 1.52 |
| 59 | 9.07 | 0.0365 | 0.0929 | 0.1833 | 0.0420 | 1.18 |
| 60 | 9.12 | 0.0388 | 0.0987 | 0.1948 | 0.0170 | 1.38 |
| 61 | 9.14 | 0.0320 | 0.0867 | 0.1743 | 0.0165 | 1.54 |
| 62 | 9.35 | 0.0277 | 0.0757 | 0.1522 | 0.0222 | 1.63 |
| 63 | 9.44 | 0.0385 | 0.0984 | 0.1945 | 0.0177 | 1.37 |
| 64 | 9.57 | 0.0437 | 0.1135 | 0.2265 | 0.0193 | 1.20 |
| 65 | 9.63 | 0.0355 | 0.0918 | 0.1822 | 0.0191 | 1.43 |
| 66 | 9.89 | 0.0374 | 0.0961 | 0.1912 | 0.0013 | 1.64 |
| 67 | 10.24 | 0.0309 | 0.0808 | 0.1617 | 0.0058 | 1.84 |
| 68 | 10.60 | 0.0382 | 0.0965 | 0.1920 | 0.0127 | 1.46 |
| 69 | 10.68 | 0.0407 | 0.1015 | 0.2016 | 0.0220 | 1.29 |
| 70 | 10.71 | 0.0485 | 0.1286 | 0.2598 | 0.0098 | 1.15 |
| 71 | 10.89 | 0.0408 | 0.0935 | 0.1814 | 0.0170 | 1.44 |
| 72 | 11.15 | 0.0453 | 0.1054 | 0.2055 | 0.0169 | 1.30 |
| 73 | 11.27 | 0.0388 | 0.0888 | 0.1721 | 0.0079 | 1.65 |
| 74 | 11.60 | 0.0427 | 0.0963 | 0.1863 | 0.0590 | 1.03 |
| 75 | 17.64 | 0.0732 | 0.1203 | 0.2171 | 0.0332 | 1.04 |
| 76 | 18.09 | 0.0648 | 0.1042 | 0.1870 | 0.2106 | 0.505 |
| 77 | 18.56 | 0.0707 | 0.1115 | 0.1988 | 0.0000 | 1.43 |
| 78 | 19.14 | 0.0638 | 0.0995 | 0.1766 | 0.0401 | 1.14 |

Over the whole mesh at 300 K, with the branches numbered by frequency and the means weighted by heat capacity:

| Branch | Mean THz | Heat capacity (kJ/(m³ K)) | Mean speed (km/s) | Mean width (THz) | Particle conductivity (mW/(m K)) |
| --- | --- | --- | --- | --- | --- |
| 1 | 1.11 | 25.7 | 1.852 | 0.0186 | 335.7 |
| 2 | 1.37 | 25.7 | 1.776 | 0.0200 | 419.7 |
| 3 | 1.61 | 25.6 | 1.694 | 0.0236 | 375.2 |
| 4 | 1.78 | 25.7 | 1.442 | 0.0256 | 170.3 |
| 5 | 1.98 | 25.7 | 1.458 | 0.0282 | 151.1 |
| 6 | 2.16 | 25.6 | 1.291 | 0.0312 | 112.3 |
| 7 | 2.36 | 25.6 | 1.575 | 0.0395 | 115.3 |
| 8 | 2.63 | 25.5 | 1.561 | 0.0450 | 117.0 |
| 9 | 2.78 | 25.5 | 1.248 | 0.0518 | 58.6 |
| 10 | 3.01 | 25.4 | 0.628 | 0.0734 | 10.2 |
| 11 | 3.12 | 25.4 | 0.517 | 0.0852 | 8.0 |
| 12 | 3.22 | 25.3 | 0.451 | 0.0731 | 6.0 |
| 13 | 3.34 | 25.3 | 0.468 | 0.0762 | 6.1 |
| 14 | 3.44 | 25.3 | 0.430 | 0.0908 | 4.0 |
| 15 | 3.51 | 25.2 | 0.385 | 0.0981 | 2.7 |
| 16 | 3.60 | 25.2 | 0.454 | 0.0915 | 4.1 |
| 17 | 3.69 | 25.2 | 0.395 | 0.0891 | 3.1 |
| 18 | 3.81 | 25.1 | 0.471 | 0.0904 | 4.5 |
| 19 | 3.92 | 25.1 | 0.524 | 0.0786 | 6.2 |
| 20 | 4.03 | 25.0 | 0.582 | 0.0683 | 10.3 |
| 21 | 4.11 | 25.0 | 0.499 | 0.0726 | 7.6 |
| 22 | 4.20 | 25.0 | 0.466 | 0.0793 | 5.7 |
| 23 | 4.30 | 24.9 | 0.440 | 0.0812 | 5.0 |
| 24 | 4.37 | 24.9 | 0.417 | 0.0874 | 3.9 |
| 25 | 4.45 | 24.8 | 0.408 | 0.0923 | 3.5 |
| 26 | 4.53 | 24.8 | 0.367 | 0.1007 | 2.8 |
| 27 | 4.64 | 24.7 | 0.490 | 0.0886 | 5.8 |
| 28 | 4.77 | 24.7 | 0.438 | 0.0885 | 4.5 |
| 29 | 4.90 | 24.6 | 0.647 | 0.0829 | 9.0 |
| 30 | 5.06 | 24.5 | 0.872 | 0.0785 | 16.6 |
| 31 | 5.20 | 24.5 | 0.628 | 0.0846 | 9.5 |
| 32 | 5.32 | 24.4 | 0.611 | 0.0830 | 7.9 |
| 33 | 5.46 | 24.3 | 0.567 | 0.0804 | 7.4 |
| 34 | 5.58 | 24.2 | 0.441 | 0.1001 | 3.3 |
| 35 | 5.74 | 24.2 | 0.448 | 0.1035 | 3.5 |
| 36 | 5.92 | 24.0 | 0.426 | 0.1024 | 2.7 |
| 37 | 6.09 | 23.9 | 0.476 | 0.1210 | 3.0 |
| 38 | 6.28 | 23.8 | 0.326 | 0.1321 | 1.4 |
| 39 | 6.57 | 23.6 | 0.342 | 0.1865 | 1.0 |
| 40 | 6.80 | 23.5 | 0.259 | 0.1722 | 0.6 |
| 41 | 6.95 | 23.4 | 0.164 | 0.2009 | 0.2 |
| 42 | 7.07 | 23.3 | 0.108 | 0.2423 | 0.1 |
| 43 | 7.16 | 23.2 | 0.152 | 0.1452 | 0.3 |
| 44 | 7.33 | 23.1 | 0.160 | 0.1546 | 0.3 |
| 45 | 7.43 | 23.1 | 0.179 | 0.1283 | 0.4 |
| 46 | 7.50 | 23.0 | 0.136 | 0.1364 | 0.2 |
| 47 | 7.60 | 22.9 | 0.177 | 0.1250 | 0.4 |
| 48 | 7.65 | 22.9 | 0.216 | 0.1324 | 0.5 |
| 49 | 7.76 | 22.8 | 0.152 | 0.1601 | 0.2 |
| 50 | 7.82 | 22.8 | 0.165 | 0.1457 | 0.3 |
| 51 | 7.95 | 22.7 | 0.124 | 0.1870 | 0.1 |
| 52 | 8.04 | 22.6 | 0.125 | 0.1950 | 0.1 |
| 53 | 8.12 | 22.5 | 0.098 | 0.2521 | 0.1 |
| 54 | 8.28 | 22.4 | 0.073 | 0.2847 | 0.0 |
| 55 | 8.43 | 22.3 | 0.142 | 0.1183 | 0.2 |
| 56 | 8.56 | 22.2 | 0.124 | 0.1226 | 0.2 |
| 57 | 8.77 | 22.0 | 0.047 | 0.2217 | 0.0 |
| 58 | 9.03 | 21.8 | 0.094 | 0.2248 | 0.1 |
| 59 | 9.08 | 21.8 | 0.101 | 0.2321 | 0.1 |
| 60 | 9.18 | 21.7 | 0.218 | 0.1285 | 0.6 |
| 61 | 9.26 | 21.6 | 0.293 | 0.1210 | 1.1 |
| 62 | 9.39 | 21.5 | 0.241 | 0.1164 | 0.8 |
| 63 | 9.52 | 21.4 | 0.289 | 0.1321 | 1.1 |
| 64 | 9.64 | 21.3 | 0.231 | 0.1458 | 0.5 |
| 65 | 9.77 | 21.2 | 0.366 | 0.1280 | 1.4 |
| 66 | 9.98 | 21.0 | 0.386 | 0.1197 | 1.9 |
| 67 | 10.37 | 20.7 | 0.412 | 0.0979 | 2.3 |
| 68 | 10.55 | 20.5 | 0.377 | 0.1139 | 1.7 |
| 69 | 10.72 | 20.4 | 0.321 | 0.1115 | 1.2 |
| 70 | 10.83 | 20.3 | 0.385 | 0.1097 | 2.0 |
| 71 | 10.96 | 20.2 | 0.433 | 0.1092 | 2.3 |
| 72 | 11.18 | 20.0 | 0.412 | 0.1348 | 1.6 |
| 73 | 11.34 | 19.8 | 0.503 | 0.1214 | 2.6 |
| 74 | 11.70 | 19.5 | 0.480 | 0.1386 | 3.0 |
| 75 | 17.71 | 13.8 | 0.135 | 0.2309 | 0.1 |
| 76 | 18.08 | 13.5 | 0.089 | 0.2910 | 0.0 |
| 77 | 18.81 | 12.8 | 0.504 | 0.1236 | 1.8 |
| 78 | 19.14 | 12.5 | 0.409 | 0.1314 | 1.0 |

The heat capacity comes to 1.79 MJ/(m³ K), and the last column to 2.06 W/(m K). The mean mode moves at 0.51 km/s and has a width of 0.11 THz, against a mean spacing between branches of 19.36/78 = 0.25 THz. Weighted by the particle conductivity, the median speed is 2.33 km/s, the median lifetime 7.9 ps and the median mean free path 19 nm.

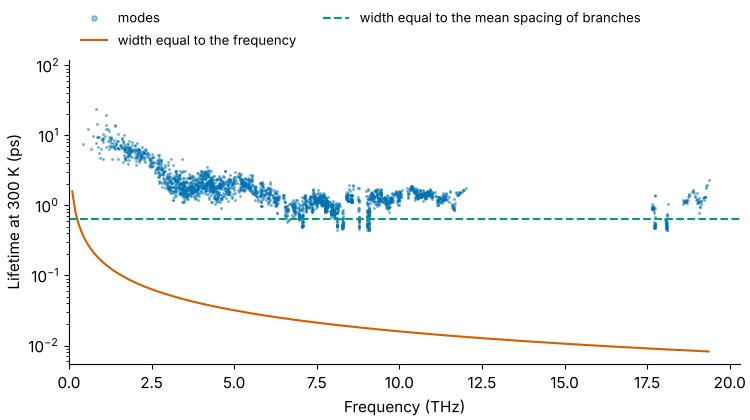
The lifetimes at 300 K of 2,500 modes of F3-3, picked at random from the mesh's distinct wave vectors. Modes below the dashed line overlap their neighbours, as do some above it where branches crowd. Below the solid line a mode would hardly oscillate, and none of those drawn lies there.

#### The conductivity

Conductivities are in W/(m K). x, y and z are the Cartesian axes in which the conventional cell's unit vectors are a = (1.000, −0.001, 0.001), b = (0.315, 0.949, 0.001), c = (0.008, 0.188, 0.982).

| T (K) | xx | yy | zz | yz | xz | xy | Mean as particles | Mean between branches | Mean in total | Width ÷ frequency, capped at 100%, mean by heat capacity |
| --- | --- | --- | --- | --- | --- | --- | --- | --- | --- | --- |
| 50 | 30.379 | 13.967 | 16.005 | 8.318 | 0.254 | −0.154 | 20.095 | 0.022 | 20.117 | 0.2% |
| 100 | 11.067 | 5.133 | 5.938 | 3.170 | 0.124 | −0.031 | 7.281 | 0.098 | 7.379 | 0.5% |
| 150 | 6.802 | 3.195 | 3.695 | 1.977 | 0.091 | −0.007 | 4.398 | 0.166 | 4.564 | 0.8% |
| 200 | 5.017 | 2.386 | 2.758 | 1.477 | 0.077 | 0.002 | 3.172 | 0.215 | 3.387 | 1.1% |
| 300 | 3.418 | 1.662 | 1.922 | 1.033 | 0.062 | 0.010 | 2.056 | 0.278 | 2.334 | 1.6% |
| 400 | 2.674 | 1.326 | 1.536 | 0.827 | 0.054 | 0.013 | 1.528 | 0.317 | 1.845 | 2.1% |
| 500 | 2.240 | 1.131 | 1.313 | 0.706 | 0.048 | 0.014 | 1.218 | 0.343 | 1.561 | 2.6% |
| 600 | 1.956 | 1.004 | 1.167 | 0.627 | 0.044 | 0.014 | 1.013 | 0.362 | 1.376 | 3.2% |
| 750 | 1.674 | 0.878 | 1.023 | 0.546 | 0.040 | 0.014 | 0.810 | 0.382 | 1.192 | 3.9% |
| 900 | 1.487 | 0.796 | 0.928 | 0.492 | 0.037 | 0.014 | 0.674 | 0.396 | 1.070 | 4.7% |

At 300 K the principal values are 0.751, 2.83 and 3.42, and the terms between branches give 12% of the mean. From 300 to 600 K the mean goes as T to the power −0.76, where particles with a classical heat capacity would give −1. The value at 50 K hangs on few modes, and is the least sure.

With the heat capacity C, the mean conductivity gives the diffusivity κ/C, which sets how fast a change of temperature spreads, and the effusivity √(κC), which sets how much heat a surface takes up.

| T (K) | κ (W/(m K)) | C (MJ/(m³ K)) | Diffusivity (mm²/s) | Effusivity (W √s/(m² K)) |
| --- | --- | --- | --- | --- |
| 100 | 7.38 | 0.995 | 7.41 | 2710 |
| 300 | 2.33 | 1.79 | 1.30 | 2040 |
| 600 | 1.38 | 1.96 | 0.703 | 1640 |

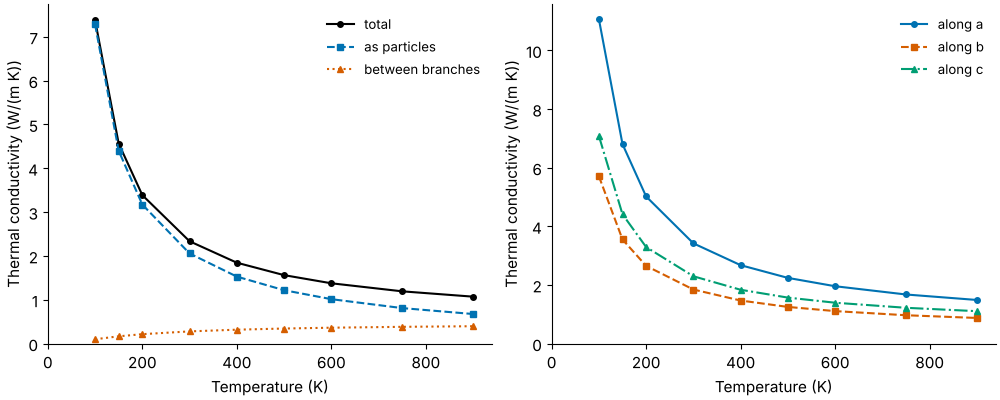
The lattice's thermal conductivity of F3-3, from the first run (on a mesh, with Lorentzian lines), as the mean over directions with its two parts (left), and in total along the conventional cell's axes (right).

#### Which phonons carry it

| Frequency (THz) | Particle conductivity at 300 K (mW/(m K)) |
| --- | --- |
| 0.00 to 0.97 | 428.1 |
| 0.97 to 1.94 | 937.0 |
| 1.94 to 2.90 | 488.1 |
| 2.90 to 3.87 | 51.9 |
| 3.87 to 4.84 | 56.7 |
| 4.84 to 5.81 | 54.1 |
| 5.81 to 6.78 | 9.1 |
| 6.78 to 7.74 | 2.7 |
| 7.74 to 8.71 | 1.2 |
| 8.71 to 9.68 | 4.3 |
| 9.68 to 10.65 | 7.4 |
| 10.65 to 11.62 | 9.8 |
| 11.62 to 12.59 | 2.8 |
| 12.59 to 13.55 | 0.0 |
| 13.55 to 14.52 | 0.0 |
| 14.52 to 15.49 | 0.0 |
| 15.49 to 16.46 | 0.0 |
| 16.46 to 17.43 | 0.0 |
| 17.43 to 18.39 | 0.1 |
| 18.39 to 19.36 | 2.8 |

| Mean free path up to (nm) | Share of the particle conductivity |
| --- | --- |
| 0.48 | 0.7% |
| 0.96 | 2.5% |
| 1.9 | 6.0% |
| 3.9 | 10.4% |
| 7.7 | 19.8% |
| 15 | 42.7% |
| 31 | 68.6% |
| 62 | 82.9% |
| 124 | 95.7% |

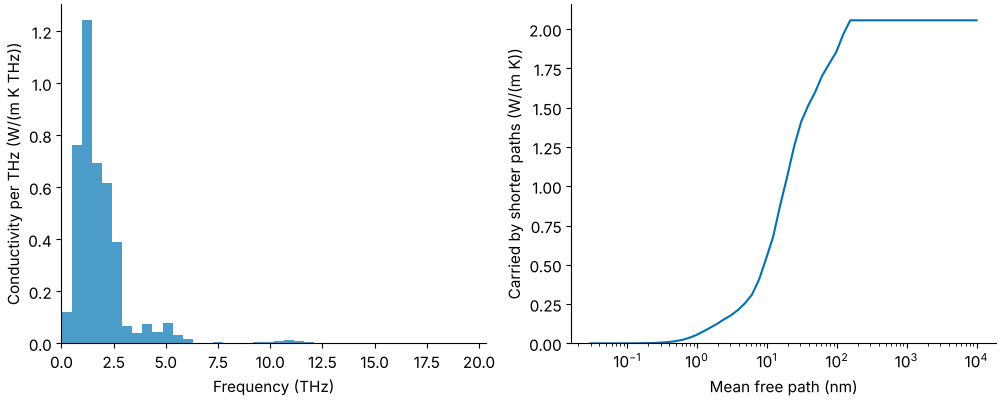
Which phonons of F3-3 carry the particle part of the conductivity at 300 K, by frequency (left) and accumulated over mean free path (right). Half of it comes from under 1.5 THz, and half from paths shorter than 19 nm.

Walls a distance L apart add a rate of about v/L to each mode. This is the mean conductivity with them, taking the terms between branches as unchanged, beside that of an isotopically pure crystal.

| T (K) | Large crystal | L = 10 nm | L = 30 nm | L = 100 nm | L = 1,000 nm | No isotopes |
| --- | --- | --- | --- | --- | --- | --- |
| 100 | 7.38 | 1.23 | 2.35 | 4.03 | 6.57 | 7.56 |
| 300 | 2.33 | 1.06 | 1.50 | 1.91 | 2.27 | 2.35 |
| 600 | 1.38 | 0.894 | 1.10 | 1.25 | 1.36 | 1.38 |

#### Convergence

At 300 K, as means over directions in W/(m K):

| Run | Wave vectors | Range of the constants (Å) | As particles | Between branches | Total |
| --- | --- | --- | --- | --- | --- |
| Main | 216 | 5.73 | 2.056 | 0.278 | 2.334 |
| Coarser mesh | 90 | 5.73 | 1.883 | 0.289 | 2.172 |
| Coarser mesh and shorter range | 90 | 4.70 | 1.934 | 0.289 | 2.223 |

The bar below also uses the test against r²SCAN+rVV10 that was made for the thermal expansion, in which the potential's harmonic forces were 0.95 times DFT's, and its anharmonic ones 0.97 times.

The runs' differences give an error bar on the mean at 300 K. Where the finer mesh gives more, what a mesh misses is taken to go as its spacing. The particle part goes as the harmonic constants to the power 3.5, over the square of the cubic ones, and the coherence roughly as the root of the harmonic ones. Scaling each set to match DFT's forces gives the last two rows.

| Source | Arithmetic | Change (W/(m K)) |
| --- | --- | --- |
| Mesh, carried on to an endless one | (2.334 − 2.172)/(∛(216/90) − 1) | 0.478 |
| Range of the constants | 2.223 − 2.172 | 0.051 |
| The potential against DFT, in the particle part | 2.056 × (0.97²/0.95^3.5 − 1) | 0.259 |
| The potential against DFT, in the coherence | 0.278 × (1/√0.95 − 1) | 0.007 |

The root of the sum of their squares is 0.546 W/(m K).

A finite mesh misses the longest sound waves, and relaxation times treat collisions that keep the crystal momentum as if they resisted the flow. Both tend to make the value too low, and leaving out four-phonon scattering and defects makes it too high.

### The polymorph's values

At 300 K the mean is 2.3 ± 0.5 W/(m K). That bar is the mean's alone, and covers the mesh and the range of the third-order constants, and the potential's difference from DFT. It doesn't cover the harmonic supercell's size, four-phonon scattering, the shift of frequencies with temperature or defects, which may matter more.

At 300 K F3-3 conducts 3.42, 1.84 and 2.30 W/(m K) along its conventional axes a, b and c. Half of its particle part comes from mean free paths under 19 nm, and grains of 30 nm would bring the mean down to 1.50 W/(m K).

The potential has no spins, so magnetic order, its heat capacity and its coupling to the lattice are left out. For Na in F3-3 44% of the rms force isn't harmonic at 300 K, so that element's motion is rough from there. No separate long-range electric term is added to the phonons, so the splitting of longitudinal from transverse optical modes is missing at Γ and rough near it. The values are for a perfect crystal, and assume that the phase survives at each temperature.



## Inelastic neutron scattering of polymorph F3-3

The phonons here are calculated in the learned interatomic potential that was used for the structure search.

A neutron that creates a phonon loses that phonon's energy, so the scattering at each momentum transfer Q maps the spectrum. For one mode of angular frequency ω and eigenvector e, the strength is |Σ b·exp(−Q·U·Q/2)·(Q·e)/√m|²·(n + 1)·ħ/(2ω). Σ runs over the primitive cell's N atoms, b is the natural element's coherent scattering length in pymatgen's table, U the atom's mean square displacement, m its mass and n the mode's occupation. The dynamical matrix is taken at Q with the atoms' positions in its phases, so e already holds the phase factor through which the atoms interfere. S(Q, E) is the sum of the strengths in an energy bin, averaged over the directions of Q, and divided by N and by the bin's width. Modes under 0.1 THz are left out.

### Polymorph F3-3

The phonons are the learned potential's, from a supercell of 2132 atoms. In each of 40 shells of Q, 0.25 1/Å thick, 100 vectors were drawn at random. The table gives S(Q, E) in thousandths of fm² per meV and atom, averaged over ranges of Q in 1/Å. Empty rows are skipped. Below the optical modes the scattering comes from few of the vectors, and is the least sure. Warming fills the low modes, but its thermal factor also weakens every one-phonon line, so the warm spectrum can lie under the cold one at high energies.

| Energy (meV) | 20 K, Q 0 to 2 | 20 K, Q 2 to 4 | 20 K, Q 4 to 6 | 20 K, Q 6 to 8 | 20 K, Q 8 to 10 | 300 K, Q 2 to 10 |
| --- | --- | --- | --- | --- | --- | --- |
| 0.0 to 2.1 | 0.5 | 24.0 | 75.9 | 134.7 | 205.2 | 590.5 |
| 2.1 to 4.2 | 1.5 | 41.0 | 108.8 | 212.4 | 254.0 | 601.7 |
| 4.2 to 6.2 | 2.3 | 57.1 | 141.7 | 243.5 | 399.6 | 561.3 |
| 6.2 to 8.3 | 6.1 | 77.0 | 201.3 | 349.8 | 530.4 | 603.9 |
| 8.3 to 10.4 | 4.0 | 49.0 | 133.7 | 245.6 | 357.3 | 332.9 |
| 10.4 to 12.5 | 4.5 | 47.9 | 116.7 | 214.0 | 327.2 | 249.5 |
| 12.5 to 14.6 | 7.5 | 76.5 | 193.7 | 340.9 | 504.7 | 334.0 |
| 14.6 to 16.7 | 8.6 | 66.4 | 180.2 | 319.1 | 454.9 | 280.4 |
| 16.7 to 18.7 | 11.5 | 77.8 | 205.0 | 353.0 | 544.6 | 298.4 |
| 18.7 to 20.8 | 7.4 | 46.5 | 115.5 | 204.7 | 313.5 | 162.0 |
| 20.8 to 22.9 | 5.3 | 36.1 | 90.9 | 159.4 | 235.9 | 116.7 |
| 22.9 to 25.0 | 3.4 | 27.9 | 60.5 | 105.4 | 170.5 | 79.1 |
| 25.0 to 27.1 | 2.0 | 15.8 | 38.6 | 67.4 | 111.9 | 50.0 |
| 27.1 to 29.1 | 3.4 | 25.7 | 67.4 | 121.5 | 177.2 | 82.4 |
| 29.1 to 31.2 | 5.0 | 46.2 | 118.5 | 222.6 | 302.0 | 139.6 |
| 31.2 to 33.3 | 7.0 | 49.9 | 118.8 | 230.8 | 332.6 | 142.0 |
| 33.3 to 35.4 | 6.0 | 32.7 | 77.0 | 141.5 | 204.3 | 86.2 |
| 35.4 to 37.5 | 3.5 | 15.4 | 41.9 | 74.7 | 106.9 | 43.9 |
| 37.5 to 39.6 | 5.1 | 24.0 | 65.1 | 113.5 | 167.0 | 66.7 |
| 39.6 to 41.6 | 2.7 | 12.2 | 33.0 | 63.2 | 90.4 | 35.1 |
| 41.6 to 43.7 | 1.1 | 4.8 | 15.0 | 25.8 | 39.9 | 14.6 |
| 43.7 to 45.8 | 2.3 | 9.1 | 27.4 | 49.3 | 74.0 | 27.0 |
| 45.8 to 47.9 | 1.3 | 5.3 | 15.9 | 27.5 | 40.2 | 14.9 |
| 47.9 to 50.0 | 0.5 | 2.0 | 7.2 | 12.1 | 17.6 | 6.3 |
| 72.9 to 74.9 | 0.9 | 5.4 | 13.9 | 23.7 | 37.1 | 12.4 |
| 74.9 to 77.0 | 0.0 | 0.3 | 0.9 | 1.3 | 2.3 | 0.8 |
| 77.0 to 79.1 | 0.7 | 3.9 | 9.4 | 17.5 | 26.2 | 9.4 |
| 79.1 to 81.2 | 0.2 | 1.4 | 3.6 | 5.8 | 9.4 | 3.3 |

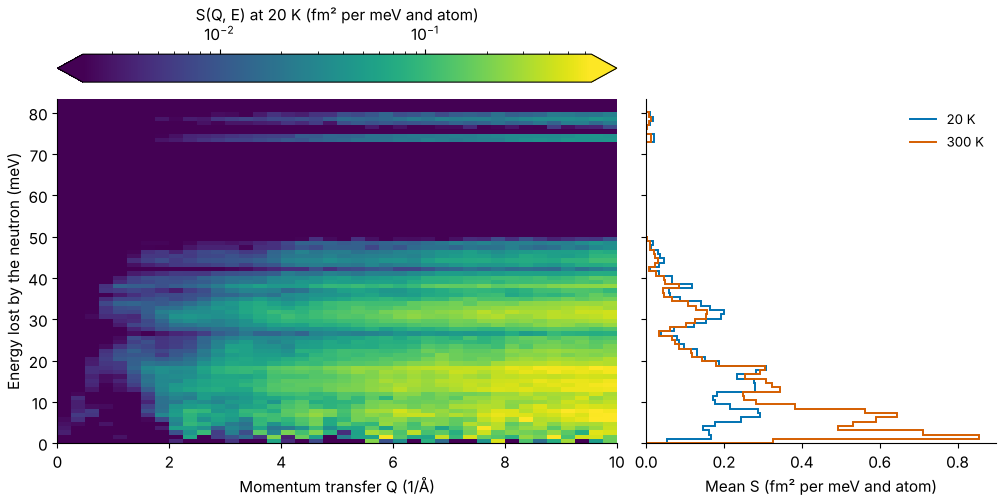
The coherent one-phonon scattering by a powder of F3-3 at 20 K (left, on a logarithmic scale), and its mean over Q from 2 to 10 1/Å at two temperatures (right). The speckle comes from sampling 100 vectors in each shell of Q.

These are the peaks of the mean spectrum at 20 K. A peak is a bin, 1.04 meV wide, that stands over three combined standard errors above the dip between it and any higher one. The search starts after the first bin that lies wholly above 0.1 THz, and at most the ten highest are listed.

| Energy (meV) | THz | S (fm² per meV and atom) | Standard error of S over ten batches of directions |
| --- | --- | --- | --- |
| 6.8 | 1.64 | 0.2923 | ±0.0121 |
| 13.0 | 3.15 | 0.2792 | ±0.0052 |
| 18.2 | 4.40 | 0.3078 | ±0.0053 |
| 31.7 | 7.68 | 0.2011 | ±0.0042 |
| 38.0 | 9.19 | 0.1182 | ±0.0019 |
| 44.2 | 10.70 | 0.0451 | ±0.0009 |
| 48.4 | 11.70 | 0.0162 | ±0.0004 |
| 73.4 | 17.75 | 0.0207 | ±0.0003 |
| 78.6 | 19.00 | 0.0185 | ±0.0005 |

### Limits

As a test, six supercells were drawn from the harmonic phonons' own distribution of displacements, with zero-point motion. This is the rms force that the harmonic constants miss in them, as a share of the whole, at the first of 100, 300 and 600 K where it passes 40%. The test's supercell is smaller than the phonons', and has harmonic constants of its own. A large share need not shift an element's mean frequency much.

| T (K) | All atoms of F3-3 | O | Na | Cl | Cr |
| --- | --- | --- | --- | --- | --- |
| 300 | 22% | 20% | 44% | 23% | 21% |

The bars cover the sampling alone. Incoherent scattering, absorption, scattering by several phonons and the modes' widths are left out, as is which Q and E an instrument can reach. For Na in F3-3 44% of the rms force isn't harmonic at 300 K, so that element's motion is rough from there. No separate long-range electric term is added to the phonons, so the splitting of longitudinal from transverse optical modes is missing at Γ and rough near it. The potential has no spins, and magnetic scattering is left out.

## Powder patterns and thermal motion of polymorph F3-3

DFT here is VASP in r²SCAN+rVV10.

The phonons here are calculated in the learned interatomic potential that was used for the structure search.

A powder pattern is how a laboratory would recognise the phase. The lines' places follow from the cell by Bragg's law, λ = 2d sin θ, and their strengths from the structure factor F = Σ f·exp(−2π² g·U·g)·exp(2πi g·r), summed over the atoms. Here g is the reciprocal vector of length 1/d, r an atom's place, U its tensor of mean square displacements, and f its scattering strength. For X-rays f starts at the atomic number and falls with sin θ/λ, and for neutrons it's a fixed length, which doesn't grow with the atomic number. Both come from standard tables for neutral, natural atoms. The wavelength is set to λ = 1.5406 Å (copper Kα₁) throughout.

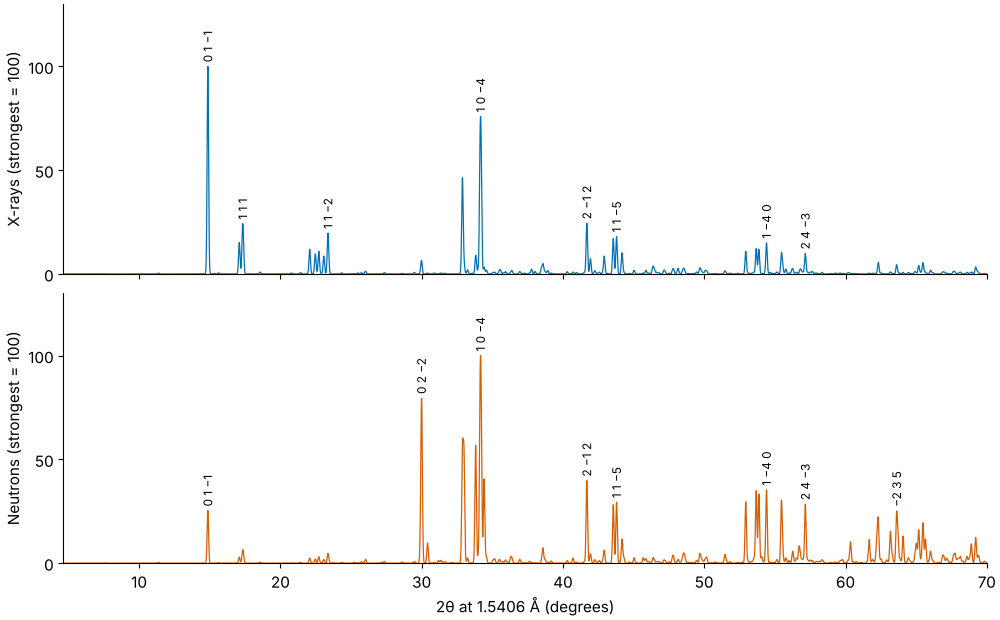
The calculated powder pattern of F3-3, for X-rays (top) and neutrons (bottom). Lines are given a full width of 0.12°, and some strong peaks are labelled, in the conventional cell of F3-3, by the reflection that adds the most at their top.

### Polymorph F3-3

DFT's static cell, in P1, has a = 5.928, b = 8.252 and c = 11.703 Å, with α = 79.3°, β = 89.5° and γ = 71.8°. The thermal strain comes from the learned potential's phonons in twelve strained cells. To first order it is the elastic compliance times Σ E·γ/V, where E is a mode's energy with its zero-point part, γ its Grüneisen tensor and V the volume. At 300 K that gives 0.50%, 0.74% and 0.53% along a, b and c. The cell then has a = 5.958, b = 8.313 and c = 11.766 Å, with α = 79.5°, β = 89.4° and γ = 72.1°, which is 2.1% larger in volume. The fractional coordinates are left as DFT's.

#### Thermal motion

An atom of mass m has U = Σ E·e·e*/(m·ω²), averaged over the mesh's wave vectors and summed over the branches, where E is a mode's energy with its zero-point part and e the atom's part of its eigenvector. These come from the learned potential's harmonic phonons, on a mesh of 12×8×6. A finite mesh misses a little of the longest waves' motion. At 300 K the distinct sites have the following, in Å², with B = 8π²U for the mean.

| Element and Wyckoff letter | x | y | z | Least U | Middle | Greatest | Mean U | B |
| --- | --- | --- | --- | --- | --- | --- | --- | --- |
| O a | 0.0818 | 0.6106 | 0.7256 | 0.0093 | 0.0127 | 0.0187 | 0.0136 | 1.07 |
| O a | 0.5663 | 0.3369 | 0.1587 | 0.0094 | 0.0127 | 0.0179 | 0.0133 | 1.05 |
| Na a | 0.2812 | 0.5890 | 0.1576 | 0.0191 | 0.0273 | 0.0300 | 0.0255 | 2.01 |
| Na a | 0.9116 | 0.4203 | 0.8183 | 0.0194 | 0.0255 | 0.0278 | 0.0243 | 1.92 |
| Cl a | 0.4166 | 0.8866 | 0.0850 | 0.0110 | 0.0121 | 0.0229 | 0.0153 | 1.21 |
| Cl a | 0.5818 | 0.4450 | 0.6387 | 0.0109 | 0.0121 | 0.0222 | 0.0151 | 1.19 |
| Cl a | 0.2276 | 0.8803 | 0.5880 | 0.0118 | 0.0125 | 0.0219 | 0.0154 | 1.22 |
| Cl a | 0.0713 | 0.3148 | 0.0558 | 0.0114 | 0.0128 | 0.0217 | 0.0153 | 1.21 |
| Cl a | 0.2839 | 0.1161 | 0.3075 | 0.0115 | 0.0117 | 0.0232 | 0.0154 | 1.22 |
| Cl a | 0.8531 | 0.9821 | 0.2083 | 0.0117 | 0.0128 | 0.0220 | 0.0155 | 1.22 |
| Cl a | 0.5937 | 0.1860 | 0.9345 | 0.0105 | 0.0121 | 0.0247 | 0.0158 | 1.25 |
| Cl a | 0.8722 | 0.5299 | 0.2644 | 0.0107 | 0.0122 | 0.0222 | 0.0150 | 1.19 |
| Cl a | 0.7329 | 0.2212 | 0.4213 | 0.0106 | 0.0124 | 0.0216 | 0.0149 | 1.18 |
| Cl a | 0.1234 | 0.3515 | 0.5492 | 0.0111 | 0.0129 | 0.0227 | 0.0156 | 1.23 |
| Cl a | 0.3552 | 0.6386 | 0.3824 | 0.0114 | 0.0117 | 0.0242 | 0.0157 | 1.24 |
| Cl a | 0.1621 | 0.0715 | 0.8190 | 0.0112 | 0.0118 | 0.0229 | 0.0153 | 1.21 |
| Cl a | 0.9407 | 0.7576 | 0.9594 | 0.0118 | 0.0127 | 0.0221 | 0.0155 | 1.23 |
| Cl a | 0.7979 | 0.7478 | 0.4847 | 0.0110 | 0.0125 | 0.0204 | 0.0147 | 1.16 |
| Cl a | 0.4823 | 0.6696 | 0.8670 | 0.0105 | 0.0121 | 0.0254 | 0.0160 | 1.26 |
| Cl a | 0.6987 | 0.9756 | 0.7121 | 0.0112 | 0.0124 | 0.0217 | 0.0151 | 1.19 |
| Cr a | 0.5479 | 0.9284 | 0.8963 | 0.0085 | 0.0095 | 0.0148 | 0.0109 | 0.86 |
| Cr a | 0.8695 | 0.2536 | 0.2313 | 0.0081 | 0.0095 | 0.0146 | 0.0108 | 0.85 |
| Cr a | 0.4706 | 0.1538 | 0.1328 | 0.0083 | 0.0095 | 0.0146 | 0.0108 | 0.85 |
| Cr a | 0.7458 | 0.4881 | 0.4567 | 0.0082 | 0.0095 | 0.0153 | 0.0110 | 0.87 |
| Cr a | 0.0934 | 0.8099 | 0.7709 | 0.0083 | 0.0100 | 0.0153 | 0.0112 | 0.88 |
| Cr a | 0.1791 | 0.6141 | 0.5746 | 0.0082 | 0.0097 | 0.0156 | 0.0112 | 0.88 |

| T (K) | Mean U of O | Mean U of Na | Mean U of Cl | Mean U of Cr |
| --- | --- | --- | --- | --- |
| 0 | 0.0036 | 0.0058 | 0.0031 | 0.0019 |
| 100 | 0.0059 | 0.0097 | 0.0060 | 0.0042 |
| 200 | 0.0095 | 0.0171 | 0.0105 | 0.0075 |
| 300 | 0.0135 | 0.0249 | 0.0154 | 0.0110 |
| 400 | 0.0175 | 0.0328 | 0.0203 | 0.0145 |
| 600 | 0.0258 | 0.0489 | 0.0302 | 0.0216 |
| 900 | 0.0383 | 0.0731 | 0.0451 | 0.0322 |

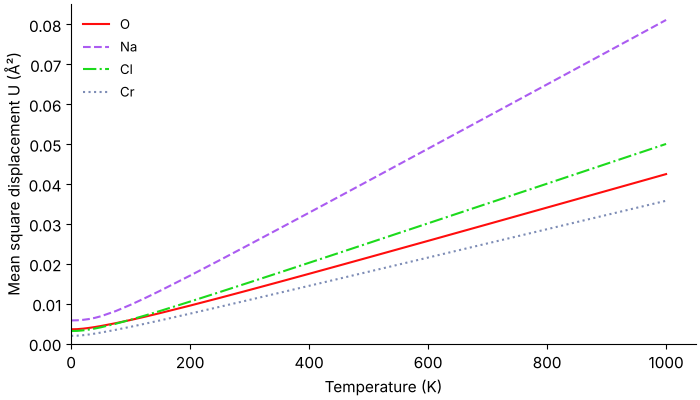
The harmonic mean square displacement along one direction in F3-3, averaged over directions and over each element's atoms. What remains at 0 K is zero-point motion.

#### The strongest X-ray line, worked through

For 0 1 −1, d = 5.9548 Å, so 2θ = 14.86° and sin θ/λ = 0.0840 per Å. Each element's sum is over its atoms in the calculated cell of 26, and holds their phases and thermal factors.

| Element | f (electrons) | Sum, real part | Imaginary part |
| --- | --- | --- | --- |
| O | 7.45 | 1.175 | 0.237 |
| Na | 10.02 | −1.689 | −0.178 |
| Cl | 15.70 | 1.763 | 0.341 |
| Cr | 22.33 | 5.833 | 1.146 |

Adding f times each sum gives |F| = 152.9 electrons. The line's strength is |F|² times the number of equivalent reflections, 2, times the Lorentz and polarisation factor (1 + cos²2θ)/(sin²θ·cos θ) = 116.6. Neutrons have the same form without the factor 1 + cos²2θ.

#### Lines

From 2θ = 3.1° to 70°, 192 distinct reflections reach 1% of the strongest for X-rays or for neutrons. These are the 150 strongest. Reflections that overlap are listed apart.

| h k l | d (Å) | 2θ (°) | Equivalents | X-ray F (electrons) | X-ray strength (strongest = 100) | Neutron F (fm) | Neutron strength (strongest = 100) |
| --- | --- | --- | --- | --- | --- | --- | --- |
| 0 1 −1 | 5.9548 | 14.86 | 2 | 152.9 | 100.0 | 39.6 | 37.3 |
| 1 0 −1 | 5.1849 | 17.09 | 2 | 68.6 | 15.1 | 15.6 | 4.4 |
| 0 1 2 | 5.1185 | 17.31 | 2 | 67.5 | 14.3 | 17.7 | 5.5 |
| 1 1 1 | 5.1020 | 17.37 | 2 | 67.2 | 14.0 | 18.0 | 5.7 |
| 1 −1 0 | 4.0234 | 22.08 | 2 | 79.0 | 11.8 | 18.2 | 3.6 |
| 1 0 2 | 3.9528 | 22.47 | 2 | 71.3 | 9.3 | 16.2 | 2.8 |
| 0 2 1 | 3.9115 | 22.72 | 2 | 78.1 | 10.9 | 21.0 | 4.6 |
| 0 0 3 | 3.8525 | 23.07 | 2 | 70.7 | 8.6 | 16.1 | 2.6 |
| 1 1 −2 | 3.8063 | 23.35 | 2 | 81.1 | 11.1 | 19.3 | 3.7 |
| 1 2 0 | 3.8005 | 23.39 | 2 | 76.5 | 9.8 | 19.3 | 3.7 |
| 1 2 2 | 3.4215 | 26.02 | 2 | 32.2 | 1.4 | 18.6 | 2.8 |
| −1 1 3 | 2.9838 | 29.92 | 2 | 26.6 | 0.7 | 43.4 | 11.5 |
| 0 2 −2 | 2.9774 | 29.99 | 2 | 75.8 | 5.7 | 120.5 | 88.7 |
| 1 2 −2 | 2.9756 | 30.01 | 2 | 22.8 | 0.5 | 14.9 | 1.3 |
| 2 1 0 | 2.9740 | 30.02 | 2 | 10.2 | 0.1 | 67.6 | 27.8 |
| 1 2 3 | 2.9364 | 30.42 | 2 | 22.1 | 0.5 | 49.1 | 14.3 |
| 2 1 −1 | 2.8651 | 31.19 | 2 | 14.5 | 0.2 | 18.4 | 1.9 |
| −1 2 1 | 2.8490 | 31.37 | 2 | 23.5 | 0.5 | 19.0 | 2.0 |
| 2 2 0 | 2.7258 | 32.83 | 2 | 24.6 | 0.5 | 17.9 | 1.7 |
| 2 0 1 | 2.7214 | 32.88 | 2 | 236.3 | 45.5 | 122.6 | 77.3 |
| −1 2 2 | 2.7128 | 32.99 | 2 | 77.4 | 4.8 | 121.3 | 75.1 |
| 1 3 0 | 2.6926 | 33.25 | 2 | 50.8 | 2.1 | 27.1 | 3.7 |
| 1 1 4 | 2.6485 | 33.82 | 2 | 93.5 | 6.7 | 130.1 | 82.5 |
| 1 −2 1 | 2.6467 | 33.84 | 2 | 57.2 | 2.5 | 16.2 | 1.3 |
| 0 3 1 | 2.6357 | 33.99 | 2 | 47.9 | 1.7 | 29.0 | 4.1 |
| 1 0 −4 | 2.6248 | 34.13 | 2 | 260.3 | 50.9 | 144.4 | 100.0 |
| 2 1 −2 | 2.6212 | 34.18 | 2 | 31.6 | 0.7 | 20.1 | 1.9 |
| 1 3 2 | 2.6191 | 34.21 | 2 | 254.5 | 48.4 | 138.9 | 92.1 |
| 2 2 −1 | 2.6037 | 34.42 | 2 | 66.3 | 3.2 | 112.5 | 59.8 |
| 2 0 −2 | 2.5924 | 34.57 | 2 | 29.2 | 0.6 | 26.7 | 3.3 |
| 0 2 4 | 2.5593 | 35.03 | 2 | 26.8 | 0.5 | 18.2 | 1.5 |
| 2 2 2 | 2.5510 | 35.15 | 2 | 17.0 | 0.2 | 19.8 | 1.8 |
| 0 3 2 | 2.5489 | 35.18 | 2 | 30.2 | 0.6 | 17.6 | 1.4 |
| 1 3 −1 | 2.5282 | 35.48 | 2 | 41.0 | 1.2 | 18.7 | 1.6 |
| 1 2 −3 | 2.5217 | 35.57 | 2 | 51.5 | 1.8 | 13.3 | 0.8 |
| 2 0 2 | 2.4971 | 35.94 | 2 | 40.3 | 1.1 | 23.0 | 2.3 |
| −1 2 3 | 2.4728 | 36.30 | 2 | 32.5 | 0.7 | 29.9 | 3.8 |
| 1 1 −4 | 2.4671 | 36.39 | 2 | 48.5 | 1.5 | 27.2 | 3.1 |
| 0 3 −1 | 2.4330 | 36.92 | 2 | 35.5 | 0.8 | 18.4 | 1.4 |
| 2 1 3 | 2.3794 | 37.78 | 2 | 61.8 | 2.3 | 11.3 | 0.5 |
| 0 1 5 | 2.3383 | 38.47 | 2 | 65.1 | 2.4 | 15.5 | 0.9 |
| 2 −1 1 | 2.3321 | 38.57 | 2 | 80.2 | 3.7 | 49.7 | 9.5 |
| 2 1 −3 | 2.3297 | 38.62 | 2 | 47.9 | 1.3 | 18.9 | 1.4 |
| −2 1 2 | 2.3240 | 38.71 | 2 | 39.2 | 0.9 | 25.1 | 2.4 |
| 2 3 1 | 2.3119 | 38.93 | 2 | 53.7 | 1.6 | 14.0 | 0.7 |
| 2 3 0 | 2.2989 | 39.15 | 2 | 24.5 | 0.3 | 19.4 | 1.4 |
| 2 3 2 | 2.2363 | 40.30 | 2 | 45.6 | 1.1 | 22.1 | 1.7 |
| 0 3 −2 | 2.2147 | 40.71 | 2 | 29.7 | 0.4 | 26.9 | 2.5 |
| 2 −1 2 | 2.1648 | 41.69 | 2 | 222.7 | 23.9 | 132.4 | 58.5 |
| −1 3 1 | 2.1524 | 41.94 | 2 | 123.3 | 7.2 | 43.6 | 6.3 |
| 0 3 4 | 2.1380 | 42.24 | 2 | 49.0 | 1.1 | 21.0 | 1.4 |
| 1 −2 3 | 2.1215 | 42.58 | 2 | 38.3 | 0.7 | 21.7 | 1.5 |
| 1 0 5 | 2.1056 | 42.92 | 2 | 137.5 | 8.6 | 53.3 | 9.0 |
| 1 4 1 | 2.0762 | 43.56 | 2 | 196.2 | 16.8 | 115.6 | 41.3 |
| 1 1 −5 | 2.0655 | 43.79 | 2 | 204.1 | 18.0 | 118.9 | 43.2 |
| 2 3 −2 | 2.0483 | 44.18 | 2 | 151.8 | 9.8 | 70.8 | 15.1 |
| 1 4 0 | 2.0425 | 44.31 | 2 | 41.6 | 0.7 | 33.4 | 3.3 |
| 2 −2 0 | 2.0117 | 45.03 | 2 | 65.3 | 1.7 | 35.4 | 3.7 |
| 0 3 −3 | 1.9849 | 45.67 | 2 | 32.4 | 0.4 | 35.7 | 3.6 |
| 2 0 4 | 1.9764 | 45.88 | 2 | 62.7 | 1.5 | 27.5 | 2.1 |
| −2 1 4 | 1.9579 | 46.34 | 2 | 67.0 | 1.7 | 20.7 | 1.2 |
| 0 4 2 | 1.9557 | 46.39 | 2 | 70.1 | 1.9 | 31.1 | 2.7 |
| 3 1 −1 | 1.9533 | 46.45 | 2 | 59.5 | 1.3 | 15.3 | 0.6 |
| 0 0 6 | 1.9262 | 47.14 | 2 | 60.2 | 1.3 | 27.2 | 2.0 |
| 2 2 −4 | 1.9031 | 47.75 | 2 | 64.8 | 1.5 | 36.9 | 3.6 |
| 2 4 0 | 1.9002 | 47.83 | 2 | 72.9 | 1.9 | 35.1 | 3.2 |
| 3 0 0 | 1.8883 | 48.15 | 2 | 68.0 | 1.6 | 29.4 | 2.2 |
| 3 2 2 | 1.8757 | 48.49 | 2 | 48.5 | 0.8 | 29.6 | 2.2 |
| 1 −2 4 | 1.8752 | 48.51 | 2 | 48.1 | 0.8 | 24.1 | 1.5 |
| 3 1 2 | 1.8728 | 48.57 | 2 | 66.7 | 1.5 | 39.6 | 4.0 |
| 0 2 6 | 1.8707 | 48.63 | 2 | 42.3 | 0.6 | 27.0 | 1.9 |
| 0 2 −5 | 1.8411 | 49.46 | 2 | 50.4 | 0.8 | 25.8 | 1.7 |
| 2 0 −5 | 1.8339 | 49.67 | 2 | 67.4 | 1.5 | 32.3 | 2.6 |
| −1 1 6 | 1.8330 | 49.70 | 2 | 64.0 | 1.3 | 37.6 | 3.5 |
| 1 4 4 | 1.8298 | 49.79 | 2 | 59.8 | 1.2 | 31.2 | 2.4 |
| 3 0 −2 | 1.8206 | 50.06 | 2 | 50.1 | 0.8 | 30.9 | 2.3 |
| 2 4 3 | 1.8166 | 50.18 | 2 | 61.9 | 1.2 | 33.3 | 2.7 |
| 3 2 3 | 1.7742 | 51.46 | 2 | 57.9 | 1.0 | 40.9 | 3.9 |
| 0 4 4 | 1.7734 | 51.49 | 2 | 36.7 | 0.4 | 28.6 | 1.9 |
| 3 0 −3 | 1.7283 | 52.94 | 2 | 197.3 | 10.9 | 139.7 | 43.3 |
| −1 2 6 | 1.7243 | 53.07 | 2 | 39.2 | 0.4 | 26.3 | 1.5 |
| −1 4 1 | 1.7109 | 53.52 | 2 | 36.0 | 0.4 | 30.0 | 2.0 |
| 0 3 6 | 1.7062 | 53.68 | 2 | 211.9 | 12.2 | 153.9 | 51.4 |
| 3 3 3 | 1.7007 | 53.87 | 2 | 208.5 | 11.8 | 150.8 | 49.0 |
| 2 −2 3 | 1.6948 | 54.07 | 2 | 13.5 | 0.0 | 43.4 | 4.0 |
| 1 4 5 | 1.6883 | 54.29 | 2 | 25.6 | 0.2 | 25.8 | 1.4 |
| −3 1 2 | 1.6852 | 54.40 | 2 | 120.7 | 3.9 | 59.9 | 7.6 |
| 1 −4 0 | 1.6850 | 54.41 | 2 | 204.6 | 11.1 | 143.6 | 43.8 |
| 3 0 3 | 1.6647 | 55.13 | 2 | 54.1 | 0.8 | 30.5 | 1.9 |
| 1 −1 6 | 1.6553 | 55.47 | 2 | 196.8 | 9.8 | 145.2 | 43.4 |
| 3 2 4 | 1.6527 | 55.56 | 2 | 104.9 | 2.8 | 53.0 | 5.8 |
| 0 4 5 | 1.6469 | 55.77 | 2 | 96.0 | 2.3 | 42.6 | 3.7 |
| 3 1 −4 | 1.6355 | 56.20 | 2 | 76.8 | 1.4 | 15.7 | 0.5 |
| 1 5 0 | 1.6338 | 56.26 | 2 | 6.7 | 0.0 | 55.1 | 6.1 |
| 0 2 7 | 1.6335 | 56.27 | 2 | 85.3 | 1.8 | 30.6 | 1.9 |
| 1 −4 1 | 1.6269 | 56.52 | 2 | 47.4 | 0.5 | 34.1 | 2.3 |
| 1 2 −6 | 1.6222 | 56.70 | 2 | 11.1 | 0.0 | 68.1 | 9.2 |
| 2 −3 1 | 1.6204 | 56.77 | 2 | 51.2 | 0.6 | 30.1 | 1.8 |
| −3 1 3 | 1.6200 | 56.78 | 2 | 61.4 | 0.9 | 45.6 | 4.1 |
| 3 0 −4 | 1.6162 | 56.93 | 2 | 47.2 | 0.5 | 32.7 | 2.1 |
| 1 5 3 | 1.6140 | 57.01 | 2 | 53.3 | 0.7 | 28.0 | 1.5 |
| 2 4 −3 | 1.6104 | 57.15 | 2 | 201.9 | 9.6 | 145.3 | 41.4 |
| 0 5 1 | 1.5803 | 58.35 | 2 | 55.6 | 0.7 | 31.0 | 1.8 |
| −3 2 1 | 1.5324 | 60.35 | 2 | 34.6 | 0.3 | 90.2 | 14.7 |
| 0 5 −1 | 1.5040 | 61.62 | 2 | 27.5 | 0.2 | 32.1 | 1.8 |
| 3 1 5 | 1.5027 | 61.68 | 2 | 34.7 | 0.2 | 92.0 | 14.8 |
| 2 5 4 | 1.4976 | 61.91 | 2 | 40.3 | 0.3 | 36.2 | 2.3 |
| −2 2 6 | 1.4919 | 62.17 | 2 | 4.7 | 0.0 | 57.8 | 5.8 |
| 0 5 4 | 1.4903 | 62.25 | 2 | 41.1 | 0.3 | 97.2 | 16.3 |
| 0 4 −4 | 1.4887 | 62.32 | 2 | 166.1 | 5.4 | 119.1 | 24.4 |
| 1 −2 6 | 1.4847 | 62.51 | 2 | 50.2 | 0.5 | 40.9 | 2.9 |
| 4 1 0 | 1.4763 | 62.90 | 2 | 15.6 | 0.0 | 36.2 | 2.2 |
| 4 2 −1 | 1.4708 | 63.17 | 2 | 51.1 | 0.5 | 37.0 | 2.3 |
| 0 1 8 | 1.4706 | 63.17 | 2 | 47.6 | 0.4 | 107.5 | 19.5 |
| 2 2 7 | 1.4690 | 63.25 | 2 | 32.4 | 0.2 | 28.5 | 1.4 |
| 2 4 6 | 1.4682 | 63.29 | 2 | 0.5 | 0.0 | 50.7 | 4.3 |
| 4 1 1 | 1.4618 | 63.60 | 2 | 34.9 | 0.2 | 92.2 | 14.2 |
| −2 3 5 | 1.4614 | 63.62 | 2 | 145.9 | 4.0 | 103.7 | 18.0 |
| 3 2 −5 | 1.4597 | 63.70 | 2 | 48.5 | 0.4 | 106.3 | 18.9 |
| 2 −3 3 | 1.4563 | 63.87 | 2 | 11.5 | 0.0 | 33.3 | 1.8 |
| 3 5 1 | 1.4521 | 64.08 | 2 | 48.4 | 0.4 | 104.8 | 18.2 |
| 0 0 8 | 1.4447 | 64.44 | 2 | 21.2 | 0.1 | 29.9 | 1.5 |
| 1 −3 5 | 1.4446 | 64.45 | 2 | 52.5 | 0.5 | 30.2 | 1.5 |
| 4 1 −2 | 1.4351 | 64.93 | 2 | 63.8 | 0.7 | 50.5 | 4.1 |
| −2 1 7 | 1.4333 | 65.02 | 2 | 29.2 | 0.2 | 86.5 | 12.1 |
| 2 3 7 | 1.4302 | 65.18 | 2 | 144.8 | 3.7 | 111.9 | 20.2 |
| 3 0 5 | 1.4296 | 65.21 | 2 | 32.7 | 0.2 | 47.1 | 3.6 |
| 4 3 −1 | 1.4243 | 65.48 | 2 | 165.0 | 4.8 | 125.7 | 25.3 |
| 4 3 2 | 1.4209 | 65.66 | 2 | 65.5 | 0.7 | 43.4 | 3.0 |
| 2 5 5 | 1.4209 | 65.66 | 2 | 33.2 | 0.2 | 93.1 | 13.9 |
| 1 4 7 | 1.4141 | 66.01 | 2 | 58.2 | 0.6 | 36.3 | 2.1 |
| −3 2 4 | 1.4140 | 66.02 | 2 | 56.4 | 0.5 | 48.0 | 3.6 |
| 2 0 7 | 1.3979 | 66.88 | 2 | 63.8 | 0.7 | 41.6 | 2.7 |
| 4 0 1 | 1.3978 | 66.88 | 2 | 24.5 | 0.1 | 37.2 | 2.2 |
| −1 4 6 | 1.3960 | 66.98 | 2 | 70.8 | 0.8 | 48.8 | 3.7 |
| 1 −5 0 | 1.3931 | 67.14 | 2 | 35.0 | 0.2 | 31.0 | 1.5 |
| −1 5 3 | 1.3924 | 67.18 | 2 | 22.4 | 0.1 | 31.2 | 1.5 |
| 1 0 8 | 1.3843 | 67.62 | 2 | 63.9 | 0.7 | 42.1 | 2.7 |
| 4 3 −2 | 1.3840 | 67.64 | 2 | 53.7 | 0.5 | 38.1 | 2.2 |
| 3 3 6 | 1.3822 | 67.74 | 2 | 69.5 | 0.8 | 49.9 | 3.8 |
| 3 0 −6 | 1.3816 | 67.77 | 2 | 24.4 | 0.1 | 41.7 | 2.7 |
| 4 2 −3 | 1.3772 | 68.02 | 2 | 38.2 | 0.2 | 31.8 | 1.5 |
| 1 3 8 | 1.3753 | 68.13 | 2 | 63.1 | 0.6 | 44.5 | 3.0 |
| 4 4 1 | 1.3672 | 68.58 | 2 | 62.6 | 0.6 | 41.1 | 2.5 |
| 2 6 2 | 1.3640 | 68.77 | 2 | 44.3 | 0.3 | 34.8 | 1.8 |
| 2 −3 4 | 1.3617 | 68.90 | 2 | 29.5 | 0.1 | 84.9 | 10.8 |
| 1 6 3 | 1.3616 | 68.91 | 2 | 42.7 | 0.3 | 38.3 | 2.2 |
| −2 4 4 | 1.3564 | 69.21 | 2 | 143.9 | 3.2 | 107.7 | 17.3 |
| 3 5 −2 | 1.3531 | 69.40 | 2 | 42.4 | 0.3 | 32.2 | 1.5 |
| −3 3 1 | 1.3526 | 69.43 | 2 | 24.8 | 0.1 | 47.6 | 3.4 |

### Limits

As a test, six supercells were drawn from the harmonic phonons' own distribution of displacements, with zero-point motion. This is the rms force that the harmonic constants miss in them, as a share of the whole, at the first of 100, 300 and 600 K where it passes 40%. The test's supercell is smaller than the phonons', and has harmonic constants of its own. A large share need not shift an element's mean frequency much.

| T (K) | All atoms of F3-3 | O | Na | Cl | Cr |
| --- | --- | --- | --- | --- | --- |
| 300 | 22% | 20% | 44% | 23% | 21% |

Texture, absorption, anomalous scattering and diffuse scattering are left out. The neutron pattern is the nuclei's alone, with no magnetic lines. For Na in F3-3 44% of the rms force isn't harmonic at 300 K, so that element's motion is rough from there. No separate long-range electric term is added to the phonons, so the splitting of longitudinal from transverse optical modes is missing at Γ and rough near it.

## Local structure and the atoms' vibrations of polymorph F3-3

The phonons here are calculated in the learned interatomic potential that was used for the structure search.

Total scattering and X-ray absorption fine structure see distances between atoms, blurred by vibration. Neighbours tend to move together, so the blur is less than their separate motions would give. For two atoms joined by the unit vector d, the mean square relative displacement is σ² = d·U₁·d + d·U₂·d − 2⟨(d·u₁)(d·u₂)⟩, where U is an atom's own mean square displacement and the last term is summed over all the phonons with their phases.

### Polymorph F3-3

The phonons are the learned potential's, from a supercell of 2132 atoms and a mesh of 12×8×6 wave vectors. Distances are those of its static structure, with no thermal expansion.

#### Near contacts

Each row is a set of contacts that symmetry makes equal, in the first shell of its two elements. Two elements are listed if their shortest distance is within 1.25 times the larger of their nearest-neighbour distances. A shell ends at the widest gap in their distances that begins within 1.35 times the shortest. σ² is in Å². The last column is the share of the two atoms' separate motion at 300 K that their moving together removes.

| Pair | Length (Å) | In the primitive cell | σ² at 20 K | σ² at 100 K | σ² at 200 K | σ² at 300 K | σ² at 450 K | σ² at 600 K | Correlation |
| --- | --- | --- | --- | --- | --- | --- | --- | --- | --- |
| Na–O | 2.238 | 1 | 0.0053 | 0.0057 | 0.0073 | 0.0096 | 0.0133 | 0.0172 | 70% |
| Na–O | 2.241 | 1 | 0.0053 | 0.0058 | 0.0076 | 0.0099 | 0.0138 | 0.0179 | 71% |
| Cl–O | 2.822 | 1 | 0.0038 | 0.0039 | 0.0047 | 0.0058 | 0.0079 | 0.0100 | 78% |
| Cl–O | 2.840 | 1 | 0.0037 | 0.0039 | 0.0046 | 0.0058 | 0.0078 | 0.0099 | 79% |
| Cl–O | 3.083 | 1 | 0.0054 | 0.0061 | 0.0084 | 0.0112 | 0.0159 | 0.0207 | 52% |
| Cl–O | 3.096 | 1 | 0.0054 | 0.0061 | 0.0084 | 0.0113 | 0.0161 | 0.0210 | 55% |
| Cl–O | 3.107 | 1 | 0.0054 | 0.0062 | 0.0085 | 0.0115 | 0.0163 | 0.0212 | 53% |
| Cl–O | 3.111 | 1 | 0.0055 | 0.0062 | 0.0085 | 0.0114 | 0.0162 | 0.0211 | 63% |
| Cl–O | 3.125 | 1 | 0.0055 | 0.0062 | 0.0085 | 0.0114 | 0.0162 | 0.0211 | 64% |
| Cl–O | 3.134 | 1 | 0.0055 | 0.0063 | 0.0087 | 0.0117 | 0.0166 | 0.0216 | 64% |
| Cl–O | 3.134 | 1 | 0.0054 | 0.0061 | 0.0084 | 0.0113 | 0.0160 | 0.0208 | 64% |
| Cl–O | 3.150 | 1 | 0.0048 | 0.0057 | 0.0081 | 0.0109 | 0.0154 | 0.0201 | 51% |
| Cl–O | 3.175 | 1 | 0.0055 | 0.0064 | 0.0090 | 0.0122 | 0.0174 | 0.0227 | 54% |
| Cl–O | 3.189 | 1 | 0.0049 | 0.0059 | 0.0086 | 0.0116 | 0.0166 | 0.0216 | 52% |
| Cl–O | 3.191 | 1 | 0.0048 | 0.0057 | 0.0082 | 0.0111 | 0.0157 | 0.0205 | 52% |
| Cl–O | 3.246 | 1 | 0.0049 | 0.0060 | 0.0086 | 0.0117 | 0.0167 | 0.0218 | 53% |
| Cr–O | 1.839 | 1 | 0.0022 | 0.0022 | 0.0023 | 0.0026 | 0.0031 | 0.0037 | 88% |
| Cr–O | 1.842 | 1 | 0.0023 | 0.0023 | 0.0024 | 0.0026 | 0.0032 | 0.0038 | 87% |
| Cr–O | 1.851 | 1 | 0.0023 | 0.0023 | 0.0024 | 0.0027 | 0.0032 | 0.0039 | 88% |
| Cr–O | 1.860 | 1 | 0.0024 | 0.0024 | 0.0025 | 0.0028 | 0.0034 | 0.0041 | 87% |
| Na–Cl | 2.791 | 1 | 0.0076 | 0.0100 | 0.0162 | 0.0231 | 0.0339 | 0.0449 | 44% |
| Na–Cl | 2.796 | 1 | 0.0069 | 0.0089 | 0.0141 | 0.0200 | 0.0293 | 0.0386 | 43% |
| Na–Cl | 2.801 | 1 | 0.0071 | 0.0093 | 0.0149 | 0.0213 | 0.0311 | 0.0411 | 43% |
| Na–Cl | 2.830 | 1 | 0.0075 | 0.0099 | 0.0159 | 0.0227 | 0.0333 | 0.0441 | 40% |
| Na–Cl | 2.842 | 1 | 0.0074 | 0.0100 | 0.0162 | 0.0231 | 0.0339 | 0.0449 | 37% |
| Na–Cl | 2.862 | 1 | 0.0079 | 0.0108 | 0.0177 | 0.0254 | 0.0373 | 0.0494 | 38% |
| Na–Cl | 2.863 | 1 | 0.0078 | 0.0105 | 0.0172 | 0.0247 | 0.0363 | 0.0480 | 36% |
| Na–Cl | 2.939 | 1 | 0.0080 | 0.0115 | 0.0193 | 0.0278 | 0.0410 | 0.0543 | 28% |
| Na–Cl | 3.247 | 1 | 0.0078 | 0.0125 | 0.0213 | 0.0308 | 0.0455 | 0.0603 | 8% |
| Na–Cl | 3.318 | 1 | 0.0104 | 0.0166 | 0.0292 | 0.0426 | 0.0631 | 0.0838 | 6% |
| Na–Cl | 3.463 | 1 | 0.0106 | 0.0171 | 0.0301 | 0.0440 | 0.0653 | 0.0866 | 7% |
| Na–Cl | 3.526 | 1 | 0.0102 | 0.0162 | 0.0284 | 0.0414 | 0.0613 | 0.0813 | 8% |
| Na–Cl | 3.565 | 1 | 0.0101 | 0.0157 | 0.0274 | 0.0399 | 0.0591 | 0.0784 | 11% |
| Na–Cl | 3.584 | 1 | 0.0076 | 0.0123 | 0.0209 | 0.0302 | 0.0445 | 0.0589 | 7% |
| Na–Cl | 3.631 | 1 | 0.0113 | 0.0195 | 0.0348 | 0.0511 | 0.0758 | 0.1007 | 5% |
| Cr–Cl | 2.308 | 1 | 0.0024 | 0.0024 | 0.0029 | 0.0037 | 0.0050 | 0.0064 | 85% |
| Cr–Cl | 2.318 | 1 | 0.0024 | 0.0025 | 0.0030 | 0.0038 | 0.0053 | 0.0068 | 83% |
| Cr–Cl | 2.328 | 1 | 0.0025 | 0.0026 | 0.0031 | 0.0039 | 0.0054 | 0.0070 | 84% |
| Cr–Cl | 2.329 | 1 | 0.0025 | 0.0026 | 0.0031 | 0.0040 | 0.0055 | 0.0071 | 83% |
| Cr–Cl | 2.330 | 1 | 0.0025 | 0.0026 | 0.0032 | 0.0040 | 0.0055 | 0.0071 | 82% |
| Cr–Cl | 2.331 | 1 | 0.0025 | 0.0026 | 0.0031 | 0.0040 | 0.0055 | 0.0071 | 83% |
| Cr–Cl | 2.332 | 1 | 0.0025 | 0.0026 | 0.0032 | 0.0040 | 0.0056 | 0.0072 | 83% |
| Cr–Cl | 2.332 | 1 | 0.0026 | 0.0027 | 0.0033 | 0.0042 | 0.0058 | 0.0074 | 81% |
| Cr–Cl | 2.333 | 1 | 0.0025 | 0.0026 | 0.0032 | 0.0041 | 0.0056 | 0.0072 | 83% |
| Cr–Cl | 2.334 | 1 | 0.0025 | 0.0026 | 0.0032 | 0.0041 | 0.0056 | 0.0073 | 83% |
| Cr–Cl | 2.334 | 1 | 0.0025 | 0.0026 | 0.0032 | 0.0041 | 0.0056 | 0.0073 | 82% |
| Cr–Cl | 2.338 | 1 | 0.0025 | 0.0026 | 0.0032 | 0.0041 | 0.0057 | 0.0073 | 82% |
| Cr–Cl | 2.339 | 1 | 0.0026 | 0.0026 | 0.0032 | 0.0042 | 0.0057 | 0.0074 | 82% |
| Cr–Cl | 2.339 | 1 | 0.0026 | 0.0027 | 0.0033 | 0.0042 | 0.0058 | 0.0075 | 82% |
| Cr–Cl | 2.340 | 1 | 0.0026 | 0.0027 | 0.0033 | 0.0043 | 0.0059 | 0.0076 | 80% |
| Cr–Cl | 2.342 | 1 | 0.0026 | 0.0027 | 0.0034 | 0.0043 | 0.0060 | 0.0077 | 82% |
| Cr–Cl | 2.347 | 1 | 0.0026 | 0.0027 | 0.0033 | 0.0043 | 0.0059 | 0.0076 | 82% |
| Cr–Cl | 2.354 | 1 | 0.0027 | 0.0028 | 0.0035 | 0.0045 | 0.0063 | 0.0082 | 80% |
| Cr–Cl | 2.357 | 1 | 0.0026 | 0.0028 | 0.0035 | 0.0045 | 0.0062 | 0.0080 | 80% |
| Cr–Cl | 2.359 | 1 | 0.0026 | 0.0027 | 0.0034 | 0.0044 | 0.0061 | 0.0079 | 81% |
| Cr–Cl | 2.360 | 1 | 0.0027 | 0.0028 | 0.0035 | 0.0045 | 0.0063 | 0.0081 | 80% |
| Cr–Cl | 2.381 | 1 | 0.0027 | 0.0029 | 0.0037 | 0.0048 | 0.0067 | 0.0086 | 79% |
| Cr–Cl | 2.388 | 1 | 0.0028 | 0.0029 | 0.0038 | 0.0049 | 0.0069 | 0.0089 | 80% |
| Cr–Cl | 2.391 | 1 | 0.0029 | 0.0031 | 0.0040 | 0.0053 | 0.0074 | 0.0097 | 78% |
| Cr–Cl | 2.399 | 1 | 0.0029 | 0.0031 | 0.0040 | 0.0052 | 0.0073 | 0.0095 | 78% |
| Cr–Cl | 2.399 | 1 | 0.0030 | 0.0032 | 0.0042 | 0.0056 | 0.0079 | 0.0103 | 77% |
| Cr–Cl | 2.407 | 1 | 0.0030 | 0.0032 | 0.0043 | 0.0057 | 0.0080 | 0.0104 | 75% |
| Cr–Cl | 2.408 | 1 | 0.0030 | 0.0033 | 0.0044 | 0.0058 | 0.0082 | 0.0107 | 75% |
| Cr–Cl | 2.440 | 1 | 0.0030 | 0.0033 | 0.0044 | 0.0059 | 0.0083 | 0.0108 | 75% |
| Cr–Cl | 2.458 | 1 | 0.0031 | 0.0034 | 0.0046 | 0.0061 | 0.0087 | 0.0113 | 73% |
| Cr–Cl | 2.467 | 1 | 0.0032 | 0.0035 | 0.0047 | 0.0063 | 0.0090 | 0.0117 | 71% |
| Cr–Cl | 2.475 | 1 | 0.0032 | 0.0035 | 0.0049 | 0.0066 | 0.0093 | 0.0122 | 69% |

Where a shell is narrow, a measurement sees its thermal σ² and the static variance of its lengths added together. By kind, and split at any gap of over 0.2 Å, these are:

| Pair | Contacts in the primitive cell | Mean length (Å) | Static variance (Å²) | Thermal σ² at 20 K (Å²) | At 300 K | Range of lengths (Å) | Range of σ² at 300 K |
| --- | --- | --- | --- | --- | --- | --- | --- |
| Na–O | 2 | 2.240 | 0.0000 | 0.0053 | 0.0097 | 2.238 to 2.241 | 0.0096 to 0.0099 |
| Cl–O from 2.82 Å | 2 | 2.831 | 0.0001 | 0.0038 | 0.0058 | 2.822 to 2.840 | 0.0058 to 0.0058 |
| Cl–O from 3.08 Å | 12 | 3.145 | 0.0021 | 0.0052 | 0.0114 | 3.083 to 3.246 | 0.0109 to 0.0122 |
| Cr–O | 4 | 1.848 | 0.0001 | 0.0023 | 0.0026 | 1.839 to 1.860 | 0.0026 to 0.0028 |
| Na–Cl from 2.79 Å | 8 | 2.841 | 0.0021 | 0.0075 | 0.0235 | 2.791 to 2.939 | 0.0200 to 0.0278 |
| Na–Cl from 3.25 Å | 7 | 3.476 | 0.0177 | 0.0097 | 0.0400 | 3.247 to 3.631 | 0.0302 to 0.0511 |
| Cr–Cl | 32 | 2.366 | 0.0020 | 0.0027 | 0.0047 | 2.308 to 2.475 | 0.0037 to 0.0066 |

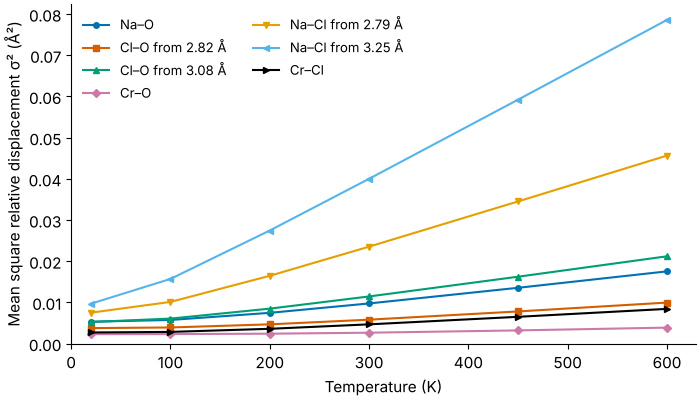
The mean σ² of each kind of near contact in F3-3. A stiff bond has a small value that rises slowly.

#### Pair distribution

Every pair within 13.5 Å adds a Gaussian of variance σ² at its distance. With ρᵢⱼ(r) the pairs of two elements per Å and per atom, each counted from both of its atoms, ρ the atoms per Å³ and w an element's weight, G(r) = Σ wᵢ·wⱼ·ρᵢⱼ(r)/(⟨w⟩²·r) − 4πr·ρ. Here ρ = 1/20.498. For X-rays w is taken as the atomic number, and for neutrons it is the natural element's scattering length in pymatgen's table. At 300 K, in 1/Å²:

| r (Å) | X-rays | neutrons |
| --- | --- | --- |
| 1.20 | −0.74 | −0.74 |
| 1.30 | −0.80 | −0.80 |
| 1.40 | −0.86 | −0.86 |
| 1.50 | −0.92 | −0.92 |
| 1.60 | −0.98 | −0.98 |
| 1.70 | −1.03 | −1.03 |
| 1.80 | −0.56 | −0.78 |
| 1.90 | −0.69 | −0.88 |
| 2.00 | −1.21 | −1.21 |
| 2.10 | −1.25 | −1.24 |
| 2.20 | −0.56 | −0.92 |
| 2.30 | 4.39 | 1.36 |
| 2.40 | 4.27 | 1.23 |
| 2.50 | 0.06 | −0.77 |
| 2.60 | −1.27 | −1.37 |
| 2.70 | −1.37 | −1.33 |
| 2.80 | −1.26 | −1.10 |
| 2.90 | −1.22 | −1.13 |
| 3.00 | −0.68 | −0.78 |
| 3.10 | −0.18 | 0.77 |
| 3.20 | 0.68 | 2.72 |
| 3.30 | 1.47 | 3.84 |
| 3.40 | 2.04 | 3.89 |
| 3.50 | 1.90 | 2.73 |
| 3.60 | 0.83 | 1.41 |
| 3.70 | −0.29 | 0.48 |
| 3.80 | −0.92 | −0.23 |
| 3.90 | −1.10 | −0.80 |
| 4.00 | −0.97 | −1.11 |
| 4.10 | −0.63 | −1.12 |
| 4.20 | −0.18 | −0.90 |
| 4.30 | −0.22 | −0.92 |
| 4.40 | −0.96 | −1.50 |
| 4.50 | −1.55 | −1.79 |
| 4.60 | −1.16 | −0.93 |
| 4.70 | −0.34 | 0.08 |
| 4.80 | −0.20 | −0.40 |
| 4.90 | −0.03 | −0.70 |
| 5.00 | −0.01 | −0.71 |
| 5.10 | −0.31 | −0.90 |
| 5.20 | −0.37 | −1.03 |
| 5.30 | 0.16 | −0.83 |
| 5.40 | 0.35 | −0.69 |
| 5.50 | −0.08 | −0.72 |
| 5.60 | −0.09 | −0.27 |
| 5.70 | 0.67 | 1.08 |
| 5.80 | 1.92 | 2.91 |
| 5.90 | 2.79 | 3.94 |
| 6.00 | 2.09 | 3.09 |
| 6.10 | 0.31 | 1.13 |
| 6.20 | −1.15 | −0.51 |
| 6.30 | −1.84 | −1.31 |
| 6.40 | −1.85 | −1.36 |
| 6.50 | −1.23 | −0.82 |
| 6.60 | −0.17 | 0.10 |
| 6.70 | 0.89 | 0.99 |
| 6.80 | 1.54 | 1.43 |
| 6.90 | 1.68 | 1.25 |
| 7.00 | 1.36 | 0.62 |
| 7.10 | 0.73 | −0.17 |
| 7.20 | 0.01 | −0.86 |
| 7.30 | −0.55 | −1.23 |
| 7.40 | −0.83 | −1.20 |
| 7.50 | −1.08 | −1.07 |
| 7.60 | −1.45 | −1.16 |
| 7.70 | −1.72 | −1.34 |
| 7.80 | −1.70 | −1.41 |
| 7.90 | −1.39 | −1.34 |
| 8.00 | −0.89 | −1.10 |

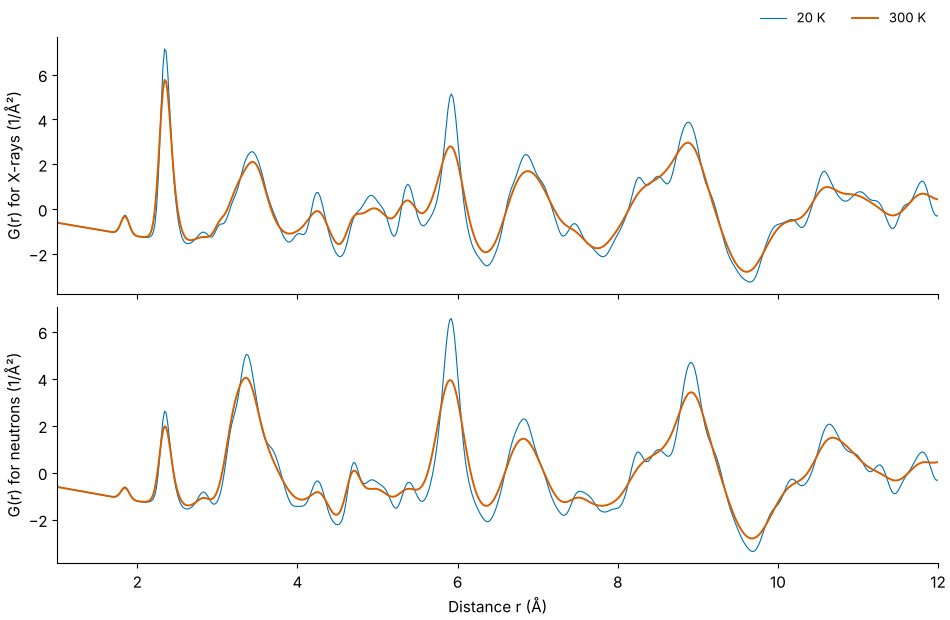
The reduced pair distribution function of F3-3 at 20 and 300 K, weighted for X-rays and for neutrons. The peaks' widths come from harmonic vibration alone, with no instrument's blur.

#### Kinetic energies and isotopes

An atom's kinetic energy K is half of its share of every mode's energy, and its mean force constant is its mass times its mean square angular frequency. K exceeds the classical 3kT/2 by an amount that, when hot, goes as the force constant over the mass, so among one element's sites the stiffest draws the heavy isotopes most. Modes too soft to count elsewhere are given their classical energy here. For a nominal isotope one unit heavier than the element's mean mass m, whether or not it has one, ln β = (K/kT − 3/2)/(m + 1), to first order in the mass. For the first site below at 300 K that is (54.458/25.852 − 1.5)/(16.00 + 1) = 35.68×10⁻³. Between two phases at equilibrium the difference of their 1000 ln β is the vibrational part of the fractionation, per thousand. In the heaviest elements the nucleus's size matters more.

| Element | Atoms | Nearest neighbour (Å) | K at 20 K (meV) | K at 300 K | K at 600 K | Force constant (N/m) | 1000 ln β at 300 K | At 600 K |
| --- | --- | --- | --- | --- | --- | --- | --- | --- |
| O | 1 | 1.839 | 41.390 | 54.458 | 86.095 | 224 | 35.68 | 9.72 |
| O | 1 | 1.842 | 41.026 | 54.135 | 85.896 | 218 | 34.95 | 9.49 |
| Na | 1 | 2.238 | 13.391 | 40.524 | 78.440 | 32 | 2.82 | 0.71 |
| Na | 1 | 2.241 | 13.630 | 40.556 | 78.456 | 33 | 2.87 | 0.73 |
| Cl | 1 | 2.332 | 18.462 | 42.128 | 79.265 | 97 | 3.56 | 0.91 |
| Cl | 1 | 2.339 | 19.155 | 42.371 | 79.390 | 104 | 3.81 | 0.97 |
| Cl | 1 | 2.308 | 19.856 | 42.769 | 79.603 | 116 | 4.24 | 1.09 |
| Cl | 1 | 2.399 | 17.980 | 41.930 | 79.161 | 91 | 3.35 | 0.85 |
| Cl | 1 | 2.332 | 18.395 | 42.137 | 79.270 | 97 | 3.56 | 0.91 |
| Cl | 1 | 2.330 | 19.238 | 42.521 | 79.473 | 109 | 3.97 | 1.02 |
| Cl | 1 | 2.340 | 18.448 | 42.146 | 79.274 | 97 | 3.57 | 0.91 |
| Cl | 1 | 2.357 | 18.959 | 42.303 | 79.355 | 102 | 3.74 | 0.95 |
| Cl | 1 | 2.334 | 19.387 | 42.498 | 79.458 | 108 | 3.95 | 1.01 |
| Cl | 1 | 2.329 | 19.370 | 42.526 | 79.473 | 109 | 3.98 | 1.02 |
| Cl | 1 | 2.338 | 18.631 | 42.177 | 79.289 | 98 | 3.61 | 0.92 |
| Cl | 1 | 2.318 | 18.811 | 42.262 | 79.335 | 101 | 3.70 | 0.94 |
| Cl | 1 | 2.347 | 18.863 | 42.291 | 79.349 | 102 | 3.73 | 0.95 |
| Cl | 1 | 2.333 | 19.739 | 42.627 | 79.525 | 112 | 4.09 | 1.04 |
| Cl | 1 | 2.360 | 18.667 | 42.195 | 79.299 | 99 | 3.63 | 0.92 |
| Cl | 1 | 2.331 | 19.587 | 42.591 | 79.507 | 110 | 4.05 | 1.04 |
| Cr | 1 | 2.318 | 24.044 | 44.474 | 80.495 | 245 | 4.16 | 1.07 |
| Cr | 1 | 1.860 | 24.165 | 44.738 | 80.664 | 260 | 4.35 | 1.13 |
| Cr | 1 | 1.842 | 24.132 | 44.786 | 80.696 | 263 | 4.38 | 1.15 |
| Cr | 1 | 2.329 | 24.044 | 44.476 | 80.496 | 245 | 4.16 | 1.07 |
| Cr | 1 | 1.839 | 24.435 | 44.952 | 80.788 | 271 | 4.51 | 1.18 |
| Cr | 1 | 1.851 | 24.536 | 44.958 | 80.786 | 271 | 4.51 | 1.18 |

### Limits

As a test, six supercells were drawn from the harmonic phonons' own distribution of displacements, with zero-point motion. This is the rms force that the harmonic constants miss in them, as a share of the whole, at the first of 100, 300 and 600 K where it passes 40%. The test's supercell is smaller than the phonons', and has harmonic constants of its own. A large share need not shift an element's mean frequency much.

| T (K) | All atoms of F3-3 | O | Na | Cl | Cr |
| --- | --- | --- | --- | --- | --- |
| 300 | 22% | 20% | 44% | 23% | 21% |

The motion is harmonic, so the peaks are symmetric. These values have no error bar of their own. The potential has no spins, so magnetic order, its heat capacity and its coupling to the lattice are left out. For Na in F3-3 44% of the rms force isn't harmonic at 300 K, so that element's motion is rough from there. No separate long-range electric term is added to the phonons, so the splitting of longitudinal from transverse optical modes is missing at Γ and rough near it. A shell ends at the widest gap in its distances that begins within 1.35 times the shortest. For loose contacts a small change of structure can move that end far, so their counts and means can't be compared between polymorphs. The Cl–O contacts stop at 3.246 Å, and the next is at 3.831 Å.

## Optical properties of NaCr3Cl8O in polymorph F3-3

It is one ordered structure, in space group P1.

#### Set-up

The cell has 26 atoms, and these vectors in Å, which fix the axes x, y and z and all fractional coordinates: a₁ = (5.9283, -0.0115, 0.0055); a₂ = (2.5974, 7.8325, 0.0205); a₃ = (0.0875, 2.2247, 11.4896). The ground state is that of r²SCAN+rVV10 in VASP, at 600 eV on a 4×3×2 mesh, with 222 valence electrons. A Hubbard U − J of 2.2 eV on the d shell of Cr is added, as calculated in VASP for this composition, chosen within the range tried to match HSE06's moment, and the structure is kept as it was relaxed, without a U and with the relaxation's own spins. The spins are in the lowest collinear order that was found for a cell of 26 atoms, with all parallel.

```
       N       E                     dE             d eps       ncg     rms          rms(c)
DAV:   1     0.459773893877E+04    0.45977E+04   -0.10150E+05  9110   0.186E+03
DAV:   2     0.743495442465E+03   -0.38542E+04   -0.36758E+04 12900   0.104E+03
DAV:   3    -0.153054930153E+03   -0.89655E+03   -0.84413E+03 15830   0.596E+02
DAV:   4    -0.312636764086E+03   -0.15958E+03   -0.15288E+03 16120   0.316E+02
DAV:   5    -0.331864031237E+03   -0.19227E+02   -0.17998E+02 15980   0.975E+01
DAV:   6    -0.335572174937E+03   -0.37081E+01   -0.34526E+01 15880   0.299E+01    0.444E+01
DAV:   7    -0.243814900016E+03    0.91757E+02   -0.10825E+02 14550   0.102E+02    0.231E+01
DAV:   8    -0.244365307238E+03   -0.55041E+00   -0.40675E+01 15400   0.539E+01    0.187E+01
DAV:   9    -0.245550065486E+03   -0.11848E+01   -0.47962E+00 14570   0.175E+01    0.149E+01
DAV:  10    -0.245887996175E+03   -0.33793E+00   -0.34171E+00 15250   0.184E+01    0.391E+00
DAV:  11    -0.246193299309E+03   -0.30530E+00   -0.62624E-01 15180   0.644E+00    0.247E+00
DAV:  12    -0.246239061256E+03   -0.45762E-01   -0.10641E-01 15460   0.678E+00    0.110E+00
DAV:  13    -0.246243449034E+03   -0.43878E-02   -0.32945E-02 15770   0.152E+00    0.634E-01
DAV:  14    -0.246240905010E+03    0.25440E-02   -0.15037E-02 14850   0.672E-01    0.253E-01
DAV:  15    -0.246241158344E+03   -0.25333E-03   -0.35889E-03 15410   0.437E-01    0.153E-01
DAV:  16    -0.246241110326E+03    0.48018E-04   -0.50337E-04 14580   0.278E-01    0.112E-01
DAV:  17    -0.246241246986E+03   -0.13666E-03   -0.31306E-04 14670   0.181E-01    0.495E-02
DAV:  18    -0.246241265483E+03   -0.18497E-04   -0.54775E-05  9880   0.104E-01    0.286E-02
DAV:  19    -0.246241274254E+03   -0.87714E-05   -0.29769E-05  8170   0.517E-02    0.179E-02
DAV:  20    -0.246241278702E+03   -0.44477E-05   -0.92603E-06  7200   0.482E-02
   1 F= -.24624128E+03 E0= -.24624128E+03  d E =-.505320E-27  mag=    18.0000
```

Its density was then held while many empty bands were found on other meshes. ε₂ is the sum of the squared dipoles of all the vertical transitions at each energy, integrated by tetrahedra, and ε₁ follows from it by the Kramers–Kronig relation. This treats electrons and holes as independent, so it has no excitons, no local fields and no transitions that need a phonon. These are the optical run's main settings.

```
ENCUT = 600
NBANDS = 279
ISMEAR = -5
SIGMA = 0.03
ISPIN = 2
LDAU = True
LDAUL = -1 -1 -1 2
LDAUU = 0.0 0.0 0.0 2.2
METAGGA = R2SCAN
LUSE_VDW = True
BPARAM = 11.95
CPARAM = 0.0093
ICHARG = 11
LOPTICS = True
OMEGAMAX = 120
NEDOS = 12001
CSHIFT = 1e-06
```

#### Convergence

On the 3×2×2 mesh VASP's real part begins with the static tensor:

```
  frequency dependent      REAL DIELECTRIC FUNCTION (independent particle, no local field effects) density-density
     E(ev)        X           Y           Z          XY          YZ          ZX
    0.000000    4.154101    3.996803    4.046157    0.022457    0.183381    0.018093
```

On the 4×3×2 mesh VASP's real part begins with the static tensor:

```
  frequency dependent      REAL DIELECTRIC FUNCTION (independent particle, no local field effects) density-density
     E(ev)        X           Y           Z          XY          YZ          ZX
    0.000000    4.163692    3.991101    4.055668    0.019186    0.183848    0.017290
```

| Mesh | Distinct points | Bands | Complete to (eV) | Least direct gap (eV) | ε₁(0) along x | Along y | Along z | Mean |
| --- | --- | --- | --- | --- | --- | --- | --- | --- |
| 3×2×2 | 8 | 280 | 23.4 | 1.765 | 4.154 | 3.997 | 4.046 | 4.066 |
| 4×3×2 | 14 | 300 | 25.04 | 1.733 | 4.164 | 3.991 | 4.056 | 4.070 |

A run is complete up to its top band's lowest level, measured from the valence top. VASP rounds the number of bands up to suit its processors, so two meshes can have unlike numbers. The finer mesh is the one used from here on. As a check, the static limit was also summed directly from the dipoles at the mesh's points, as ε = 1 + (8π e²/V) Σ w r²/ΔE, where r² is the squared dipole as a mean over x, y and z, with e² = 14.400 eV Å, V = 533.60 Å³ and w each point's weight with its spins. That gives 4.065, against 4.070 from VASP. Up to 21 eV, where both runs are complete, this sum is 3.992 on the coarser mesh and 3.985 on the finer. The table shows how this sum and the oscillator strengths build up with the transitions' energy.

| Up to (eV) | ε₁(0) so far | Electrons' worth of strength |
| --- | --- | --- |
| 2 | 1.013 | 0.02 |
| 3 | 1.047 | 0.10 |
| 4 | 1.190 | 0.83 |
| 5 | 1.584 | 3.98 |
| 6 | 2.063 | 9.60 |
| 7 | 2.380 | 14.71 |
| 8 | 2.553 | 18.47 |
| 9 | 2.664 | 21.53 |
| 10 | 2.784 | 25.75 |
| 12 | 3.183 | 44.68 |
| 14 | 3.567 | 69.66 |
| 16 | 3.804 | 90.01 |
| 18 | 3.907 | 101.36 |
| 20 | 3.966 | 109.47 |
| 22 | 4.000 | 115.23 |
| 24 | 4.019 | 119.25 |
| 26 | 4.032 | 122.27 |
| 28 | 4.039 | 124.29 |
| 30 | 4.042 | 125.18 |
| all | 4.065 | 144.07 |

A complete set of bands would give about the cell's 222 electrons, so 78 are missing, all in transitions above 25.04 eV. One electron's strength at the energy ΔE adds (4π e² ħ²/mV)/ΔE² = 2.58 eV²/ΔE² to the static permittivity. So the permittivity here is too low, by at most 78 × 2.58/25.04² = 0.32, and by less as far as those transitions lie higher.

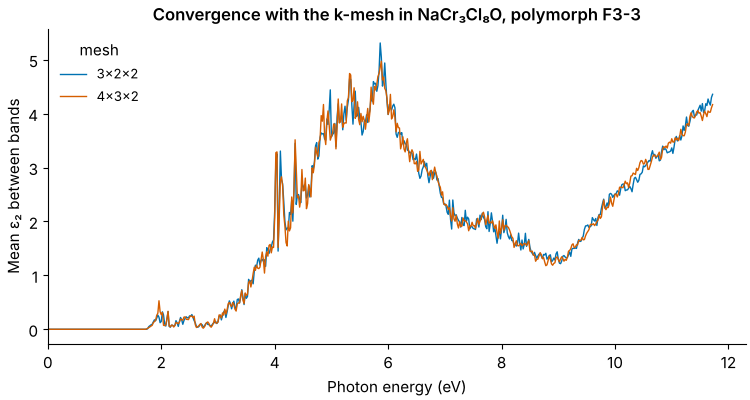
The mean ε₂ of transitions between bands on each k-mesh, as calculated, with no shift and no further smoothing.

#### The gap

The band edges were sought on the finer mesh and in a further run at the held density, at Γ and at the points where the band edges lay without a U. These are VASP's levels in eV round the gap, where the edges and the least direct gap lie.

```
 spin component 1
 k-point     2 :      -0.5000   -0.5000   -0.5000
  band No.  band energies     occupation
    119       2.5803      1.00000
    120       2.7108      1.00000
    121       4.5794      0.00000
    122       4.6678      0.00000
 spin component 1
 k-point     3 :       0.5000    0.0000    0.0000
  band No.  band energies     occupation
    119       2.5802      1.00000
    120       2.6981      1.00000
    121       4.4329      0.00000
    122       4.5993      0.00000
 spin component 1
 k-point     1 :       0.5000    0.0000    0.5000
  band No.  band energies     occupation
    119       2.5781      1.00000
    120       2.7036      1.00000
    121       4.4366      0.00000
    122       4.5983      0.00000
```

So r²SCAN+rVV10+U has the valence top at (-0.5, -0.5, -0.5), spin 1 and the conduction bottom at (0.5, 0, 0), spin 1, and its gap is 4.4329 − 2.7108 = 1.722 eV. The least direct gap is 1.733 eV, at (0.5, 0, 0.5), spin 1.

A semilocal functional tends to make gaps too narrow, so the levels were calculated again in the hybrid HSE06, with no U. A gap needs fewer k-points than a spectrum does. It was run at 500 eV on a 3×2×1 mesh, with the points where the band edges lay without a U added at no weight where the mesh lacks them. r²SCAN+U was run first with the same settings and no rVV10, to give the starting orbitals and a gap to compare with.

```
 spin component 1
 k-point     1 :       0.0000    0.0000    0.0000
  band No.  band energies     occupation
    119       2.6036      1.00000
    120       2.6445      1.00000
    121       4.4831      0.00000
    122       4.5927      0.00000
 k-point     2 :       0.3333    0.0000    0.0000
  band No.  band energies     occupation
    119       2.6009      1.00000
    120       2.6876      1.00000
    121       4.4551      0.00000
    122       4.6034      0.00000
 k-point     3 :       0.0000    0.5000    0.0000
  band No.  band energies     occupation
    119       2.6203      1.00000
    120       2.6491      1.00000
    121       4.6059      0.00000
    122       4.6523      0.00000
 k-point     4 :       0.3333    0.5000    0.0000
  band No.  band energies     occupation
    119       2.6053      1.00000
    120       2.6933      1.00000
    121       4.5922      0.00000
    122       4.6417      0.00000
 k-point     5 :      -0.5000   -0.5000   -0.5000
  band No.  band energies     occupation
    119       2.5904      1.00000
    120       2.7194      1.00000
    121       4.5881      0.00000
    122       4.6750      0.00000
 k-point     6 :       0.5000    0.0000    0.0000
  band No.  band energies     occupation
    119       2.5905      1.00000
    120       2.7069      1.00000
    121       4.4448      0.00000
    122       4.6082      0.00000
 spin component 2
 k-point     1 :       0.0000    0.0000    0.0000
  band No.  band energies     occupation
    101       1.4334      1.00000
    102       1.5630      1.00000
    103       5.7738      0.00000
    104       5.7900      0.00000
 k-point     2 :       0.3333    0.0000    0.0000
  band No.  band energies     occupation
    101       1.4230      1.00000
    102       1.5513      1.00000
    103       5.6864      0.00000
    104       5.7630      0.00000
 k-point     3 :       0.0000    0.5000    0.0000
  band No.  band energies     occupation
    101       1.4038      1.00000
    102       1.5675      1.00000
    103       5.6855      0.00000
    104       5.7844      0.00000
 k-point     4 :       0.3333    0.5000    0.0000
  band No.  band energies     occupation
    101       1.3921      1.00000
    102       1.5365      1.00000
    103       5.6966      0.00000
    104       5.7892      0.00000
 k-point     5 :      -0.5000   -0.5000   -0.5000
  band No.  band energies     occupation
    101       1.4225      1.00000
    102       1.5242      1.00000
    103       5.6329      0.00000
    104       5.7395      0.00000
 k-point     6 :       0.5000    0.0000    0.0000
  band No.  band energies     occupation
    101       1.4229      1.00000
    102       1.5468      1.00000
    103       5.6407      0.00000
    104       5.7290      0.00000
```

Its gap is 4.4448 − 2.7194 = 1.725 eV, and its least direct gap among these few points 1.738 eV. The hybrid then took these settings and cycles.

```
ENCUT = 500
NBANDS = 140
ISPIN = 2
GGA = PE
LHFCALC = True
HFSCREEN = 0.20787
PRECFOCK = Fast
```

```
       N       E                     dE             d eps       ncg     rms          rms(c)
DAV:   1    -0.183239168516E+03   -0.18324E+03   -0.35541E+00  5000   0.177E+01    0.276E+00
DAV:   2    -0.183276781790E+03   -0.37613E-01   -0.25462E-01  6310   0.381E+00    0.284E+00
DAV:   3    -0.183276018409E+03    0.76338E-03   -0.26998E-02  6420   0.142E+00    0.232E+00
DAV:   4    -0.183274216266E+03    0.18021E-02   -0.31199E-03  3910   0.581E-01    0.175E+00
DAV:   5    -0.183273078437E+03    0.11378E-02   -0.30389E-03  3800   0.368E-01    0.131E+00
DAV:   6    -0.183272557119E+03    0.52132E-03   -0.12285E-03  2490   0.426E-01    0.977E-01
DAV:   7    -0.183272342263E+03    0.21486E-03   -0.10398E-03  2340   0.317E-01
   1 F= -.18327234E+03 E0= -.18327234E+03  d E =-.308770E-21  mag=    18.0000
```

These are its levels at every point that was run.

```
 spin component 1
 k-point     1 :       0.0000    0.0000    0.0000
  band No.  band energies     occupation
    119       1.8456      1.00000
    120       1.8968      1.00000
    121       4.7494      0.00000
    122       4.8645      0.00000
 k-point     2 :       0.3333    0.0000    0.0000
  band No.  band energies     occupation
    119       1.8485      1.00000
    120       1.9454      1.00000
    121       4.7137      0.00000
    122       4.8740      0.00000
 k-point     3 :       0.0000    0.5000    0.0000
  band No.  band energies     occupation
    119       1.8640      1.00000
    120       1.9042      1.00000
    121       4.8870      0.00000
    122       4.9360      0.00000
 k-point     4 :       0.3333    0.5000    0.0000
  band No.  band energies     occupation
    119       1.8509      1.00000
    120       1.9505      1.00000
    121       4.8686      0.00000
    122       4.9208      0.00000
 k-point     5 :      -0.5000   -0.5000   -0.5000
  band No.  band energies     occupation
    119       1.8309      1.00000
    120       1.9836      1.00000
    121       4.8664      0.00000
    122       4.9589      0.00000
 k-point     6 :       0.5000    0.0000    0.0000
  band No.  band energies     occupation
    119       1.8371      1.00000
    120       1.9681      1.00000
    121       4.7003      0.00000
    122       4.8792      0.00000
 spin component 2
 k-point     1 :       0.0000    0.0000    0.0000
  band No.  band energies     occupation
    101       0.7084      1.00000
    102       0.8531      1.00000
    103       5.9403      0.00000
    104       5.9589      0.00000
 k-point     2 :       0.3333    0.0000    0.0000
  band No.  band energies     occupation
    101       0.7100      1.00000
    102       0.8411      1.00000
    103       5.8374      0.00000
    104       5.9283      0.00000
 k-point     3 :       0.0000    0.5000    0.0000
  band No.  band energies     occupation
    101       0.6796      1.00000
    102       0.8590      1.00000
    103       5.8497      0.00000
    104       5.9423      0.00000
 k-point     4 :       0.3333    0.5000    0.0000
  band No.  band energies     occupation
    101       0.6642      1.00000
    102       0.8152      1.00000
    103       5.8500      0.00000
    104       5.9467      0.00000
 k-point     5 :      -0.5000   -0.5000   -0.5000
  band No.  band energies     occupation
    101       0.7171      1.00000
    102       0.8000      1.00000
    103       5.7841      0.00000
    104       5.8918      0.00000
 k-point     6 :       0.5000    0.0000    0.0000
  band No.  band energies     occupation
    101       0.7106      1.00000
    102       0.8280      1.00000
    103       5.7906      0.00000
    104       5.8965      0.00000
```

The valence top lies at (-0.5, -0.5, -0.5) in spin 1 and the conduction bottom at (0.5, 0, 0) in spin 1, so the gap is 4.7003 − 1.9836 = 2.717 eV. Among these points the least direct gap is 2.732 eV, at (0.5, 0, 0). At the same settings the hybrid thus changes the gap by +0.991 eV. Those settings, with no rVV10, a lower cutoff and fewer points, take the gap from r²SCAN+rVV10+U's 1.722 to 1.725 eV, which no error bar here covers. Against the gap of the spectrum's own bands, HSE06's lies 2.7167 − 1.7221 = 0.9946 eV higher. Moving all their empty levels up by that puts their least direct gap at 1.733 + 0.995 = 2.73 eV.

These are the gaps within each spin, from the levels of those two runs.

| Spin | r²SCAN+U (eV) | HSE06 (eV) | Change |
| --- | --- | --- | --- |
| 1 | 1.725 | 2.717 | +0.992 |
| 2 | 4.066 | 4.925 | +0.859 |

For an error bar both were run again on a 2×2×1 mesh. First r²SCAN+U, then HSE06:

```
 spin component 1
 k-point     5 :      -0.5000   -0.5000   -0.5000
  band No.  band energies     occupation
    119       2.5901      1.00000
    120       2.7202      1.00000
    121       4.5861      0.00000
    122       4.6735      0.00000
 spin component 1
 k-point     2 :       0.5000    0.0000    0.0000
  band No.  band energies     occupation
    119       2.5901      1.00000
    120       2.7077      1.00000
    121       4.4431      0.00000
    122       4.6064      0.00000
```

```
 spin component 1
 k-point     5 :      -0.5000   -0.5000   -0.5000
  band No.  band energies     occupation
    119       1.8309      1.00000
    120       1.9839      1.00000
    121       4.8654      0.00000
    122       4.9576      0.00000
 spin component 1
 k-point     2 :       0.5000    0.0000    0.0000
  band No.  band energies     occupation
    119       1.8376      1.00000
    120       1.9690      1.00000
    121       4.6994      0.00000
    122       4.8779      0.00000
```

Here the gaps are 4.4431 − 2.7202 = 1.723 eV and 4.6994 − 1.9839 = 2.715 eV, so the hybrid's change is +0.993 eV. HSE06's gaps on the two meshes differ by |2.7167 − 2.7155| = 0.0012 eV.

Spin–orbit coupling was left out, since without a U no p, d or f shell of arsenic or a heavier element makes up 5% of either band edge.

#### Which transitions are allowed

A transition's oscillator strength along an axis is f = ΔE |r|² / (ħ²/2m), with r the dipole between its two states, read from VASP's file WAVEDER. It is added up over degenerate levels, for one spin. ħ²/2m is 3.810 eV Å². Here and below, physical constants are CODATA's. V1 is the highest filled band and C1 the lowest empty one. Here a transition counts as allowed if f reaches 0.05 along some axis, as forbidden if it stays under 0.001, and as weak in between. These are the lowest at the points of the further run, among those from at most the 11 highest filled bands to at most the 7 lowest empty ones, with r²SCAN+rVV10+U's own energies.

At (0.5, 0, 0.5):

| ΔE (eV) | Spin | From | To | r² along x, y, z (Å²) | f along x | f along y | f along z | Kind |
| --- | --- | --- | --- | --- | --- | --- | --- | --- |
| 1.733 | 1 | V1 (O p 50% and Cr d 44%) | C1 (Cr d 83% and Cl p 13%) | 0.0031, 0.0127, 0.0439 | 0.0014 | 0.0058 | 0.0199 | weak |
| 1.859 | 1 | V2 (O p 51% and Cr d 45%) | C1 (Cr d 83% and Cl p 13%) | 0.0278, 0.0000, 0.0083 | 0.0135 | 0.0000 | 0.0040 | weak |
| 1.895 | 1 | V1 (O p 50% and Cr d 44%) | C2 (Cr d 83% and Cl p 15%) | 0.0011, 0.0016, 0.0232 | 0.0005 | 0.0008 | 0.0115 | weak |
| 1.966 | 1 | V1 (O p 50% and Cr d 44%) | C3 (Cr d 83% and Cl p 15%) | 0.0037, 0.0000, 0.0005 | 0.0019 | 0.0000 | 0.0003 | weak |
| 2.020 | 1 | V2 (O p 51% and Cr d 45%) | C2 (Cr d 83% and Cl p 15%) | 0.0057, 0.0003, 0.0132 | 0.0030 | 0.0002 | 0.0070 | weak |
| 2.070 | 1 | V1 (O p 50% and Cr d 44%) | C4 (Cr d 82% and Cl p 16%) | 0.0003, 0.0004, 0.0001 | 0.0002 | 0.0002 | 0.0000 | forbidden |
| 2.092 | 1 | V2 (O p 51% and Cr d 45%) | C3 (Cr d 83% and Cl p 15%) | 0.0041, 0.0041, 0.0173 | 0.0022 | 0.0023 | 0.0095 | weak |
| 2.195 | 1 | V2 (O p 51% and Cr d 45%) | C4 (Cr d 82% and Cl p 16%) | 0.0005, 0.0045, 0.0152 | 0.0003 | 0.0026 | 0.0087 | weak |
| 2.236 | 1 | V1 (O p 50% and Cr d 44%) | C5 (Cr d 84% and Cl p 14%) | 0.0000, 0.0000, 0.0084 | 0.0000 | 0.0000 | 0.0049 | weak |
| 2.274 | 1 | V1 (O p 50% and Cr d 44%) | C6 (Cr d 84% and Cl p 13%) | 0.0202, 0.0011, 0.0395 | 0.0121 | 0.0006 | 0.0236 | weak |
| 2.354 | 1 | V1 (O p 50% and Cr d 44%) | C7 (Cr d 83% and Cl p 15%) | 0.0036, 0.0015, 0.0063 | 0.0022 | 0.0009 | 0.0039 | weak |
| 2.362 | 1 | V2 (O p 51% and Cr d 45%) | C5 (Cr d 84% and Cl p 14%) | 0.0111, 0.0048, 0.0007 | 0.0069 | 0.0030 | 0.0004 | weak |

At (-0.5, -0.5, -0.5):

| ΔE (eV) | Spin | From | To | r² along x, y, z (Å²) | f along x | f along y | f along z | Kind |
| --- | --- | --- | --- | --- | --- | --- | --- | --- |
| 1.869 | 1 | V1 (O p 50% and Cr d 44%) | C1 (Cr d 82% and Cl p 16%) | 0.0000, 0.0024, 0.0003 | 0.0000 | 0.0012 | 0.0001 | weak |
| 1.957 | 1 | V1 (O p 50% and Cr d 44%) | C2 (Cr d 81% and Cl p 17%) | 0.0025, 0.0265, 0.0233 | 0.0013 | 0.0136 | 0.0120 | weak |
| 1.981 | 1 | V1 (O p 50% and Cr d 44%) | C3 (Cr d 82% and Cl p 15%) | 0.0000, 0.0017, 0.0178 | 0.0000 | 0.0009 | 0.0093 | weak |
| 1.999 | 1 | V2 (O p 52% and Cr d 43%) | C1 (Cr d 82% and Cl p 16%) | 0.0092, 0.0355, 0.0061 | 0.0049 | 0.0186 | 0.0032 | weak |
| 2.087 | 1 | V2 (O p 52% and Cr d 43%) | C2 (Cr d 81% and Cl p 17%) | 0.0049, 0.0016, 0.0003 | 0.0027 | 0.0009 | 0.0001 | weak |
| 2.111 | 1 | V2 (O p 52% and Cr d 43%) | C3 (Cr d 82% and Cl p 15%) | 0.0113, 0.0251, 0.0280 | 0.0063 | 0.0139 | 0.0155 | weak |
| 2.172 | 1 | V1 (O p 50% and Cr d 44%) | C4 (Cr d 82% and Cl p 16%) | 0.0100, 0.0072, 0.0082 | 0.0057 | 0.0041 | 0.0047 | weak |
| 2.283 | 1 | V1 (O p 50% and Cr d 44%) | C5 (Cr d 83% and Cl p 15%) | 0.0014, 0.0009, 0.0116 | 0.0008 | 0.0005 | 0.0069 | weak |
| 2.302 | 1 | V2 (O p 52% and Cr d 43%) | C4 (Cr d 82% and Cl p 16%) | 0.0101, 0.0030, 0.0000 | 0.0061 | 0.0018 | 0.0000 | weak |
| 2.332 | 1 | V1 (O p 50% and Cr d 44%) | C6 (Cr d 83% and Cl p 15%) | 0.0035, 0.0026, 0.0070 | 0.0021 | 0.0016 | 0.0043 | weak |
| 2.395 | 1 | V1 (O p 50% and Cr d 44%) | C7 (Cr d 83% and Cl p 14%) | 0.0592, 0.0004, 0.0355 | 0.0372 | 0.0002 | 0.0223 | weak |
| 2.413 | 1 | V2 (O p 52% and Cr d 43%) | C5 (Cr d 83% and Cl p 15%) | 0.0174, 0.0001, 0.0048 | 0.0110 | 0.0001 | 0.0030 | weak |

At (0.5, 0, 0):

| ΔE (eV) | Spin | From | To | r² along x, y, z (Å²) | f along x | f along y | f along z | Kind |
| --- | --- | --- | --- | --- | --- | --- | --- | --- |
| 1.735 | 1 | V1 (O p 50% and Cr d 44%) | C1 (Cr d 83% and Cl p 13%) | 0.0028, 0.0118, 0.0232 | 0.0013 | 0.0054 | 0.0105 | weak |
| 1.853 | 1 | V2 (O p 51% and Cr d 45%) | C1 (Cr d 83% and Cl p 13%) | 0.0252, 0.0000, 0.0132 | 0.0122 | 0.0000 | 0.0064 | weak |
| 1.901 | 1 | V1 (O p 50% and Cr d 44%) | C2 (Cr d 82% and Cl p 15%) | 0.0034, 0.0000, 0.0002 | 0.0017 | 0.0000 | 0.0001 | weak |
| 2.019 | 1 | V2 (O p 51% and Cr d 45%) | C2 (Cr d 82% and Cl p 15%) | 0.0040, 0.0031, 0.0114 | 0.0021 | 0.0016 | 0.0060 | weak |
| 2.021 | 1 | V1 (O p 50% and Cr d 44%) | C3 (Cr d 82% and Cl p 16%) | 0.0027, 0.0040, 0.0002 | 0.0014 | 0.0021 | 0.0001 | weak |
| 2.061 | 1 | V1 (O p 50% and Cr d 44%) | C4 (Cr d 82% and Cl p 16%) | 0.0018, 0.0009, 0.0017 | 0.0010 | 0.0005 | 0.0009 | forbidden |
| 2.138 | 1 | V2 (O p 51% and Cr d 45%) | C3 (Cr d 82% and Cl p 16%) | 0.0108, 0.0026, 0.0105 | 0.0061 | 0.0014 | 0.0059 | weak |
| 2.179 | 1 | V2 (O p 51% and Cr d 45%) | C4 (Cr d 82% and Cl p 16%) | 0.0005, 0.0026, 0.0119 | 0.0003 | 0.0015 | 0.0068 | weak |
| 2.228 | 1 | V1 (O p 50% and Cr d 44%) | C5 (Cr d 85% and Cl p 14%) | 0.0114, 0.0000, 0.0068 | 0.0067 | 0.0000 | 0.0040 | weak |
| 2.290 | 1 | V1 (O p 50% and Cr d 44%) | C6 (Cr d 84% and Cl p 14%) | 0.0027, 0.0068, 0.0008 | 0.0016 | 0.0041 | 0.0005 | weak |
| 2.345 | 1 | V2 (O p 51% and Cr d 45%) | C5 (Cr d 85% and Cl p 14%) | 0.0001, 0.0004, 0.0080 | 0.0001 | 0.0003 | 0.0049 | weak |
| 2.364 | 1 | V1 (O p 50% and Cr d 44%) | C7 (Cr d 84% and Cl p 14%) | 0.0387, 0.0021, 0.0247 | 0.0240 | 0.0013 | 0.0153 | weak |

At Γ:

| ΔE (eV) | Spin | From | To | r² along x, y, z (Å²) | f along x | f along y | f along z | Kind |
| --- | --- | --- | --- | --- | --- | --- | --- | --- |
| 1.837 | 1 | V1 (O p 52% and Cr d 43%) | C1 (Cr d 83% and Cl p 14%) | 0.0103, 0.0107, 0.0210 | 0.0050 | 0.0052 | 0.0101 | weak |
| 1.879 | 1 | V2 (O p 52% and Cr d 43%) | C1 (Cr d 83% and Cl p 14%) | 0.0016, 0.0010, 0.0031 | 0.0008 | 0.0005 | 0.0015 | weak |
| 1.948 | 1 | V1 (O p 52% and Cr d 43%) | C2 (Cr d 84% and Cl p 15%) | 0.0007, 0.0003, 0.0000 | 0.0003 | 0.0001 | 0.0000 | forbidden |
| 1.990 | 1 | V2 (O p 52% and Cr d 43%) | C2 (Cr d 84% and Cl p 15%) | 0.0014, 0.0149, 0.0205 | 0.0007 | 0.0078 | 0.0107 | weak |
| 2.091 | 1 | V1 (O p 52% and Cr d 43%) | C3 (Cr d 82% and Cl p 16%) | 0.0006, 0.0030, 0.0173 | 0.0003 | 0.0017 | 0.0095 | weak |
| 2.122 | 1 | V1 (O p 52% and Cr d 43%) | C4 (Cr d 83% and Cl p 15%) | 0.0086, 0.0029, 0.0043 | 0.0048 | 0.0016 | 0.0024 | weak |
| 2.133 | 1 | V2 (O p 52% and Cr d 43%) | C3 (Cr d 82% and Cl p 16%) | 0.0022, 0.0022, 0.0010 | 0.0012 | 0.0013 | 0.0006 | weak |
| 2.164 | 1 | V2 (O p 52% and Cr d 43%) | C4 (Cr d 83% and Cl p 15%) | 0.0033, 0.0000, 0.0060 | 0.0019 | 0.0000 | 0.0034 | weak |
| 2.250 | 1 | V1 (O p 52% and Cr d 43%) | C5 (Cr d 84% and Cl p 14%) | 0.0012, 0.0004, 0.0043 | 0.0007 | 0.0002 | 0.0026 | weak |
| 2.292 | 1 | V2 (O p 52% and Cr d 43%) | C5 (Cr d 84% and Cl p 14%) | 0.0164, 0.0007, 0.0030 | 0.0099 | 0.0004 | 0.0018 | weak |
| 2.342 | 1 | V1 (O p 52% and Cr d 43%) | C6 (Cr d 84% and Cl p 15%) | 0.0112, 0.0003, 0.0009 | 0.0069 | 0.0002 | 0.0006 | weak |
| 2.384 | 1 | V2 (O p 52% and Cr d 43%) | C6 (Cr d 84% and Cl p 15%) | 0.0077, 0.0002, 0.0004 | 0.0049 | 0.0001 | 0.0003 | weak |

The lowest transition, at (0.5, 0, 0.5), goes from O p 50% and Cr d 44% to Cr d 83% and Cl p 13%. It is weak, with f = 0.020 along z. None of the transitions listed is allowed.

#### The spectrum

These are rows of VASP's imaginary part, every 0.1 eV and then every 0.5, on the 4×3×2 mesh, from just under the gap, before any shift.

```
  frequency dependent IMAGINARY DIELECTRIC FUNCTION (independent particle, no local field effects) density-density
     E(ev)      X         Y         Z        XY        YZ        ZX
    1.500000    0.000000    0.000000    0.000000    0.000000    0.000000    0.000000
    1.600000    0.000000    0.000000    0.000000    0.000000    0.000000    0.000000
    1.700000    0.000000    0.000000    0.000000    0.000000    0.000000    0.000000
    1.800000    0.019720    0.031174    0.081271    0.019448    0.046759    0.032565
    1.900000    0.234389    0.103994    0.112184    0.080412    0.067395    0.094844
    2.000000    0.143558    0.362983    0.440202    0.065046    0.327808    0.092540
    2.100000    0.138989    0.089944    0.197648   -0.078585    0.119449   -0.121086
    2.200000    0.128728    0.042409    0.072526   -0.040121    0.042169   -0.026139
    2.300000    0.131583    0.029469    0.147362   -0.008734   -0.008256   -0.058605
    2.400000    0.380512    0.026025    0.210240   -0.063413    0.042031   -0.149149
    2.500000    0.361396    0.089602    0.246342   -0.159871   -0.005121    0.012378
    2.600000    0.149832    0.057732    0.037797   -0.067195   -0.008231    0.043054
    2.700000    0.092785    0.091463    0.167572   -0.004724    0.091947    0.012033
    2.800000    0.146084    0.068133    0.149993   -0.027844    0.064062   -0.006238
    2.900000    0.087342    0.076792    0.051578    0.016107    0.034174    0.015241
    3.000000    0.149451    0.108622    0.144434    0.026742    0.059024    0.024334
    3.100000    0.297170    0.179764    0.276145    0.047639    0.065928   -0.020138
    3.200000    0.676112    0.302650    0.522464   -0.155420    0.117364   -0.087072
    3.300000    0.568531    0.269546    0.329602   -0.046337    0.016704    0.006746
    3.400000    0.533951    0.659589    0.656075    0.062877    0.099169   -0.107601
    3.500000    0.641228    0.511127    0.810436    0.019054    0.126244   -0.015434
    3.600000    0.910980    0.844735    0.988815    0.087663    0.175059   -0.010778
    3.700000    0.832735    1.634149    0.908658   -0.059476    0.192093    0.019399
    3.800000    1.382064    1.534184    0.966290   -0.002324    0.077418    0.001356
    3.900000    1.789282    1.510985    1.528646    0.510082    0.174602   -0.256955
    4.000000    3.337973    1.344984    1.576522    0.671364    0.647346    0.753115
    4.100000    1.724958    2.869947    3.933272    0.104867    2.360920   -0.036832
    4.200000    1.544734    1.536451    1.890644   -0.131375    0.729026   -0.151208
    4.300000    2.626463    2.677504    2.468447    0.345085    0.943781    0.174922
    4.400000    2.790769    2.089058    2.222162    0.310230    0.572710   -0.108554
    4.500000    2.600784    2.192034    2.375530    0.160044    0.779406   -0.266188
    4.600000    2.555615    2.583582    2.985291   -0.006779    0.731893   -0.205740
    4.700000    3.280339    2.593466    3.224105   -0.283325    0.541501   -0.124893
    4.800000    3.871379    2.938221    3.540955   -0.177745    0.494435    0.212141
    4.900000    4.310418    2.533192    3.480799    0.087245    0.527699    0.096043
    5.000000    4.013591    3.089376    3.459200   -0.227414    0.525339    0.424334
    5.100000    4.029218    3.052276    3.723442   -0.040151    0.406131    0.133157
    5.200000    4.188106    3.515553    3.212414   -0.014663    0.501370    0.287204
    5.300000    4.399714    3.753676    4.432500   -0.233626    0.950262   -0.064662
    5.400000    4.923693    4.203241    4.604756   -0.139228    1.309095   -0.149385
    5.500000    4.234682    3.412116    3.689796   -0.107235    0.643828   -0.279023
    5.600000    3.934527    3.515104    3.678156    0.093431    0.361308   -0.131480
    5.700000    4.066327    4.956005    4.611283   -0.055278   -0.138980   -0.125467
    5.800000    4.467814    4.517263    4.742473    0.032324    0.278679    0.056703
    5.900000    4.298300    4.864937    4.270019    0.037880    0.111072    0.210184
    6.000000    4.184453    4.024734    3.500134    0.395305    0.639088    0.118957
    6.100000    4.144546    3.701495    4.160190    0.229005    0.839234    0.090966
    6.200000    4.120910    3.552336    3.914694   -0.139585    0.290750   -0.105594
    6.300000    3.379743    3.025959    3.493369   -0.189698    0.282380   -0.105982
    6.400000    3.458809    3.033869    3.371595   -0.257876    0.109926   -0.147397
    6.500000    3.254491    2.980443    3.187822   -0.093461   -0.044547   -0.045914
    6.600000    3.326495    2.975864    3.157162   -0.099202   -0.077756    0.047204
    6.700000    2.936255    2.919469    2.765528    0.127000   -0.187764    0.023744
    6.800000    2.942472    2.748157    3.046770    0.020668   -0.088396   -0.000625
    6.900000    2.627919    2.719096    2.803198   -0.048851   -0.019505    0.069019
    7.000000    2.302104    2.364226    2.316856   -0.168778   -0.350411    0.096187
    7.100000    1.877544    2.375258    2.176255   -0.233332   -0.510320    0.039169
    7.200000    1.997289    2.171105    2.211848   -0.162852   -0.262255   -0.053642
    7.300000    1.754007    1.930143    1.981638   -0.156356   -0.300198   -0.029210
    7.400000    1.818129    2.154430    2.052191   -0.124086   -0.327396   -0.020049
    7.500000    1.735506    2.142674    1.893460   -0.106186   -0.374042    0.036684
    7.600000    1.615979    2.162651    1.979715    0.043312   -0.435224   -0.114334
    7.700000    1.761344    2.480632    2.049193    0.282889   -0.443847   -0.175461
    7.800000    1.706352    2.146162    2.265219    0.070425   -0.473849   -0.177218
    7.900000    1.869227    2.031489    2.033925    0.041941   -0.285528    0.012747
    8.000000    1.869881    1.986325    1.766606    0.144194   -0.097297    0.027307
    8.100000    1.849327    1.845808    1.976883   -0.073452   -0.079862    0.131967
    8.200000    1.558836    1.806878    1.702920   -0.053069   -0.083215    0.041399
    8.300000    1.474679    1.620633    1.539332   -0.165963   -0.078828    0.059223
    8.400000    1.525625    1.725509    1.624510   -0.110645   -0.109082   -0.080921
    8.500000    1.370522    1.503261    1.354168   -0.022730   -0.073899   -0.009185
    8.600000    1.261563    1.271555    1.240967    0.112160   -0.023808    0.008590
    8.700000    1.381273    1.480722    1.320055    0.093462   -0.113179   -0.059507
    8.800000    1.165846    1.266556    1.144411    0.037123   -0.002389   -0.052492
    8.900000    1.255223    1.211220    1.103113    0.006193   -0.054919    0.029779
    9.000000    1.275539    1.403771    1.209733    0.024770    0.014095   -0.041977
    9.100000    1.218519    1.286953    1.245832    0.048267    0.056837   -0.060511
    9.200000    1.361416    1.609485    1.415501    0.053912   -0.012911   -0.004888
    9.300000    1.399575    1.484196    1.735431    0.086922    0.006678   -0.012562
    9.400000    1.622477    1.652301    1.722212    0.079196   -0.094706    0.067052
    9.500000    1.791214    1.786603    1.779360    0.037816   -0.019387    0.051063
    9.600000    1.867972    1.943192    2.025837    0.103099    0.095273   -0.045798
    9.700000    2.072053    1.943791    2.011780   -0.042370    0.068016    0.042181
    9.800000    2.491352    2.437307    2.346712   -0.008842    0.050964    0.001725
    9.900000    2.404354    2.329502    2.206975   -0.024384    0.031942    0.008561
   10.000000    2.424506    2.672807    2.424302    0.140638   -0.051554    0.045216
   10.100000    2.665392    2.739101    2.479159   -0.001601   -0.098850   -0.102791
   10.200000    2.622172    2.901326    2.482972   -0.156885   -0.108302    0.091128
   10.300000    2.797051    2.914218    2.808537   -0.014571    0.066123    0.082039
   10.400000    2.908316    2.899174    2.931565   -0.056248   -0.063267    0.093225
   10.500000    3.002962    3.061121    3.067979    0.046842   -0.181660    0.014157
   10.600000    3.016269    2.949310    2.929196   -0.114725   -0.061447   -0.044998
   10.700000    3.272696    3.029642    3.329823    0.080448   -0.011936    0.005291
   10.800000    3.317288    2.998190    3.044840    0.061045    0.010156   -0.029668
   10.900000    3.437893    3.427492    3.383699    0.058648    0.080453   -0.095078
   11.000000    3.525124    3.496185    3.653214   -0.099471   -0.017047   -0.043965
   11.100000    3.471653    3.525842    3.649456   -0.108212    0.088278    0.041318
   11.200000    3.392878    3.858578    3.535021   -0.033826   -0.079734    0.047650
   11.300000    3.668010    3.852434    3.797944   -0.104422   -0.061264    0.092715
   11.400000    3.943024    3.855019    3.931154    0.026506    0.044508    0.042171
   11.500000    4.078426    3.936752    4.169115    0.069615   -0.037982    0.090543
   11.600000    3.997250    3.986522    4.066197   -0.038747   -0.048904   -0.012809
   11.700000    4.043870    4.173889    4.102378   -0.101129   -0.168597   -0.067943
   12.000000    4.175769    4.236862    3.905383   -0.135983   -0.052383   -0.002294
   12.500000    4.252396    4.173882    4.081655   -0.079282   -0.114092   -0.028534
   13.000000    3.756556    3.902158    3.853132    0.015656    0.105223   -0.019990
   13.500000    3.618576    3.504205    3.622862    0.073719    0.152205    0.036500
   14.000000    3.386300    3.428771    3.566193    0.097662    0.032804    0.038901
   14.500000    3.224192    3.064705    3.235695    0.132414   -0.049099   -0.057321
   15.000000    2.892047    2.762272    2.927692    0.031457   -0.007239    0.088293
   15.500000    2.342873    2.369323    2.393595   -0.004152   -0.035966    0.087922
   16.000000    1.939036    1.846197    1.882560    0.051348    0.025123   -0.010341
   16.500000    1.576033    1.604488    1.567268    0.034154    0.010806    0.020511
   17.000000    1.278891    1.308414    1.357733    0.014264   -0.033835   -0.020226
   17.500000    1.194220    1.180429    1.109303   -0.001326    0.050438   -0.003415
   18.000000    0.955898    1.147179    1.017026    0.015461   -0.061317    0.025295
   18.500000    0.890258    1.015038    0.983431    0.009537   -0.048659    0.011346
   19.000000    0.860906    0.966884    0.895661   -0.027682   -0.025509   -0.017490
   19.500000    0.783046    0.849066    0.804773   -0.023022   -0.049401   -0.006065
   20.000000    0.629915    0.711436    0.683100    0.011171   -0.031700   -0.008314
   20.500000    0.629690    0.636907    0.596439   -0.007408   -0.025055    0.013635
   21.000000    0.553703    0.570654    0.563843    0.006370   -0.033325    0.016969
   21.500000    0.506208    0.506212    0.502302    0.005636    0.002458   -0.002953
   22.000000    0.455128    0.447114    0.439193   -0.004780   -0.001929   -0.011659
   22.500000    0.393066    0.391714    0.388009    0.007867    0.005116   -0.019449
   23.000000    0.342156    0.351992    0.339841   -0.004277   -0.000010   -0.016108
   23.500000    0.317545    0.310799    0.319664    0.012650   -0.010087   -0.000689
   24.000000    0.291052    0.287539    0.287106    0.000321   -0.008115    0.005001
```

Every transition under 30 eV was moved up by the 0.995 eV that brings the gap to HSE06's, with its dipole kept, and ε₁ was found again. That takes the mean static permittivity from 4.07 to 3.71, with principal values from 3.52 to 3.83.

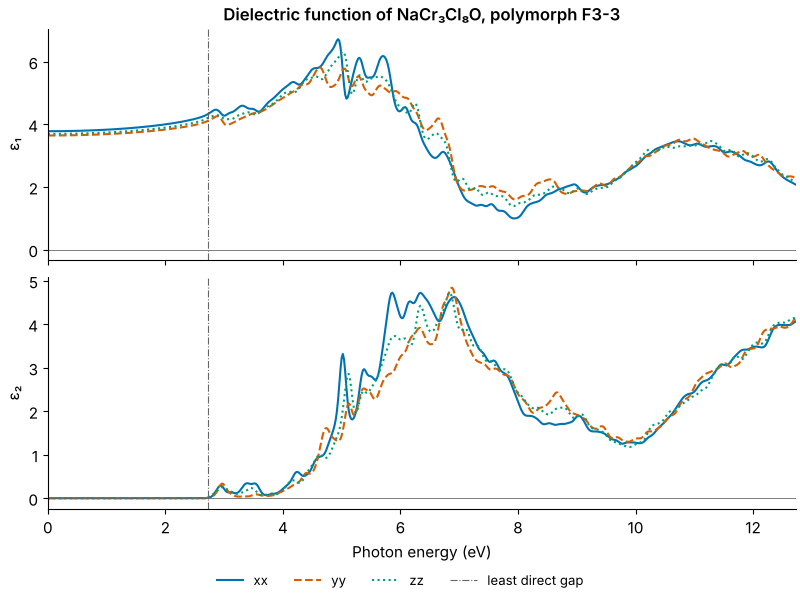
The real (top) and imaginary (bottom) diagonal parts of the dielectric tensor from independent transitions in r²SCAN+rVV10+U, moved up by 0.99 eV to HSE06's gap, smoothed by 0.05 eV.

The table gives the tensor that results, in the axes above, each value as a mean over 0.02 eV. The complex index is n + ik = √ε, the absorption coefficient is α = 4πk/λ, and the reflectance face on is |(√ε − 1)/(√ε + 1)|². In the table n, k and α are those of the mean of the tensor's diagonal, and R is the mean over its three principal polarisations.

| Energy (eV) | ε₁ xx | ε₁ yy | ε₁ zz | ε₁ xy | ε₁ xz | ε₁ yz | ε₂ xx | ε₂ yy | ε₂ zz | ε₂ xy | ε₂ xz | ε₂ yz | n | k | α (1/µm) | R (%) |
| --- | --- | --- | --- | --- | --- | --- | --- | --- | --- | --- | --- | --- | --- | --- | --- | --- |
| 0.0 | 3.78 | 3.64 | 3.69 | 0.02 | 0.01 | 0.15 | 0.00 | 0.00 | 0.00 | 0.00 | 0.00 | 0.00 | 1.925 | 0.000 | 0.00 | 10.0 |
| 0.5 | 3.79 | 3.65 | 3.71 | 0.02 | 0.01 | 0.15 | 0.00 | 0.00 | 0.00 | 0.00 | 0.00 | 0.00 | 1.928 | 0.000 | 0.00 | 10.0 |
| 1.0 | 3.83 | 3.69 | 3.74 | 0.02 | 0.01 | 0.15 | 0.00 | 0.00 | 0.00 | 0.00 | 0.00 | 0.00 | 1.937 | 0.000 | 0.00 | 10.2 |
| 1.5 | 3.89 | 3.74 | 3.80 | 0.02 | 0.02 | 0.16 | 0.00 | 0.00 | 0.00 | 0.00 | 0.00 | 0.00 | 1.953 | 0.000 | 0.00 | 10.4 |
| 1.8 | 3.95 | 3.79 | 3.85 | 0.02 | 0.02 | 0.17 | 0.00 | 0.00 | 0.00 | 0.00 | 0.00 | 0.00 | 1.966 | 0.000 | 0.00 | 10.6 |
| 1.9 | 3.97 | 3.81 | 3.87 | 0.02 | 0.02 | 0.17 | 0.00 | 0.00 | 0.00 | 0.00 | 0.00 | 0.00 | 1.971 | 0.000 | 0.00 | 10.7 |
| 2.0 | 4.00 | 3.83 | 3.90 | 0.02 | 0.02 | 0.18 | 0.00 | 0.00 | 0.00 | 0.00 | 0.00 | 0.00 | 1.977 | 0.000 | 0.00 | 10.8 |
| 2.1 | 4.03 | 3.86 | 3.92 | 0.02 | 0.02 | 0.18 | 0.00 | 0.00 | 0.00 | 0.00 | 0.00 | 0.00 | 1.984 | 0.000 | 0.00 | 10.9 |
| 2.2 | 4.06 | 3.88 | 3.95 | 0.02 | 0.02 | 0.19 | 0.00 | 0.00 | 0.00 | 0.00 | 0.00 | 0.00 | 1.991 | 0.000 | 0.00 | 11.0 |
| 2.3 | 4.09 | 3.91 | 3.98 | 0.02 | 0.02 | 0.20 | 0.00 | 0.00 | 0.00 | 0.00 | 0.00 | 0.00 | 1.998 | 0.000 | 0.00 | 11.1 |
| 2.4 | 4.13 | 3.94 | 4.01 | 0.02 | 0.02 | 0.21 | 0.00 | 0.00 | 0.00 | 0.00 | 0.00 | 0.00 | 2.007 | 0.000 | 0.00 | 11.2 |
| 2.5 | 4.17 | 3.98 | 4.05 | 0.03 | 0.02 | 0.22 | 0.00 | 0.00 | 0.00 | 0.00 | 0.00 | 0.00 | 2.017 | 0.000 | 0.00 | 11.4 |
| 2.6 | 4.22 | 4.02 | 4.10 | 0.03 | 0.03 | 0.23 | 0.00 | 0.00 | 0.00 | 0.00 | 0.00 | 0.00 | 2.029 | 0.000 | 0.00 | 11.5 |
| 2.7 | 4.29 | 4.08 | 4.18 | 0.04 | 0.04 | 0.26 | 0.00 | 0.00 | 0.00 | 0.00 | 0.00 | 0.00 | 2.046 | 0.000 | 0.00 | 11.8 |
| 2.8 | 4.42 | 4.18 | 4.27 | 0.07 | 0.07 | 0.30 | 0.02 | 0.03 | 0.09 | 0.02 | 0.04 | 0.05 | 2.071 | 0.012 | 0.33 | 12.1 |
| 2.9 | 4.47 | 4.34 | 4.35 | 0.09 | 0.02 | 0.35 | 0.26 | 0.15 | 0.16 | 0.10 | 0.10 | 0.10 | 2.095 | 0.045 | 1.33 | 12.5 |
| 3.0 | 4.15 | 3.95 | 4.19 | -0.20 | -0.15 | 0.17 | 0.12 | 0.36 | 0.36 | 0.05 | 0.06 | 0.29 | 2.025 | 0.069 | 2.11 | 11.5 |
| 3.1 | 4.45 | 4.06 | 4.25 | -0.10 | -0.11 | 0.17 | 0.23 | 0.15 | 0.30 | -0.13 | -0.19 | 0.19 | 2.063 | 0.055 | 1.72 | 12.1 |
| 3.2 | 4.44 | 4.10 | 4.24 | 0.00 | 0.00 | 0.12 | 0.10 | 0.04 | 0.06 | -0.03 | -0.03 | 0.04 | 2.065 | 0.016 | 0.52 | 12.1 |
| 3.3 | 4.65 | 4.21 | 4.29 | -0.01 | 0.06 | 0.19 | 0.17 | 0.03 | 0.13 | 0.00 | -0.05 | 0.00 | 2.094 | 0.027 | 0.89 | 12.5 |
| 3.4 | 4.49 | 4.27 | 4.43 | -0.06 | -0.03 | 0.20 | 0.42 | 0.03 | 0.22 | -0.07 | -0.16 | 0.04 | 2.098 | 0.054 | 1.86 | 12.6 |
| 3.5 | 4.57 | 4.38 | 4.32 | -0.04 | 0.22 | 0.15 | 0.37 | 0.09 | 0.24 | -0.16 | 0.04 | -0.02 | 2.103 | 0.055 | 1.96 | 12.7 |
| 3.6 | 4.25 | 4.35 | 4.35 | 0.19 | -0.05 | 0.29 | 0.13 | 0.05 | 0.03 | -0.06 | 0.04 | -0.01 | 2.077 | 0.017 | 0.63 | 12.2 |
| 3.7 | 4.58 | 4.45 | 4.49 | 0.10 | 0.00 | 0.25 | 0.07 | 0.07 | 0.13 | 0.00 | 0.01 | 0.07 | 2.123 | 0.021 | 0.79 | 12.9 |
| 3.8 | 4.78 | 4.60 | 4.66 | 0.10 | -0.01 | 0.27 | 0.14 | 0.08 | 0.16 | -0.01 | -0.01 | 0.05 | 2.163 | 0.029 | 1.11 | 13.5 |
| 3.9 | 4.98 | 4.77 | 4.80 | 0.08 | 0.05 | 0.33 | 0.10 | 0.09 | 0.06 | 0.02 | 0.02 | 0.04 | 2.202 | 0.019 | 0.73 | 14.1 |
| 4.0 | 5.18 | 4.90 | 4.98 | 0.06 | 0.04 | 0.37 | 0.19 | 0.15 | 0.17 | 0.02 | 0.03 | 0.08 | 2.241 | 0.038 | 1.53 | 14.6 |
| 4.1 | 5.25 | 4.96 | 5.07 | -0.01 | 0.03 | 0.36 | 0.31 | 0.20 | 0.37 | 0.03 | -0.02 | 0.08 | 2.258 | 0.065 | 2.70 | 14.9 |
| 4.2 | 5.37 | 5.05 | 4.94 | 0.10 | 0.13 | 0.26 | 0.66 | 0.31 | 0.48 | -0.16 | -0.05 | 0.11 | 2.265 | 0.107 | 4.55 | 15.1 |
| 4.3 | 5.17 | 5.24 | 5.17 | 0.17 | -0.03 | 0.35 | 0.50 | 0.29 | 0.30 | -0.01 | 0.00 | 0.02 | 2.280 | 0.079 | 3.46 | 15.3 |
| 4.4 | 5.54 | 5.30 | 5.47 | 0.04 | -0.02 | 0.37 | 0.58 | 0.72 | 0.65 | 0.04 | -0.11 | 0.09 | 2.335 | 0.139 | 6.20 | 16.2 |
| 4.5 | 5.84 | 5.53 | 5.40 | 0.11 | 0.19 | 0.47 | 0.68 | 0.51 | 0.71 | 0.00 | -0.01 | 0.12 | 2.368 | 0.134 | 6.10 | 16.6 |
| 4.6 | 5.79 | 5.83 | 5.70 | 0.10 | 0.07 | 0.55 | 0.90 | 0.80 | 1.09 | 0.05 | -0.07 | 0.16 | 2.411 | 0.193 | 8.98 | 17.3 |
| 4.7 | 5.93 | 5.62 | 5.40 | 0.20 | 0.24 | 0.40 | 0.87 | 1.65 | 0.87 | -0.07 | 0.05 | 0.16 | 2.389 | 0.237 | 11.28 | 17.2 |
| 4.8 | 6.13 | 5.00 | 5.71 | 0.50 | -0.05 | 0.71 | 1.33 | 1.39 | 0.95 | 0.07 | 0.01 | 0.10 | 2.383 | 0.257 | 12.51 | 17.1 |
| 4.9 | 6.49 | 5.26 | 6.02 | 0.14 | 0.25 | 0.69 | 1.78 | 1.44 | 1.46 | 0.49 | -0.27 | 0.12 | 2.455 | 0.318 | 15.78 | 18.3 |
| 5.0 | 7.76 | 5.84 | 6.49 | 0.33 | 0.95 | 1.20 | 4.04 | 1.42 | 1.74 | 0.74 | 1.00 | 0.70 | 2.628 | 0.456 | 23.12 | 21.0 |
| 5.1 | 5.00 | 5.79 | 6.20 | -0.12 | -0.18 | 0.76 | 1.76 | 2.78 | 3.78 | 0.16 | 0.06 | 2.24 | 2.446 | 0.568 | 29.33 | 19.8 |
| 5.2 | 5.61 | 5.19 | 4.82 | -0.03 | 0.09 | -0.20 | 1.56 | 1.56 | 1.66 | -0.06 | 0.04 | 0.63 | 2.308 | 0.345 | 18.16 | 16.7 |
| 5.3 | 6.34 | 5.62 | 5.69 | 0.13 | -0.41 | 0.21 | 2.44 | 2.43 | 2.25 | 0.34 | 0.12 | 0.81 | 2.473 | 0.480 | 25.78 | 19.6 |
| 5.4 | 5.13 | 4.96 | 5.05 | -0.20 | -0.02 | -0.01 | 2.83 | 2.27 | 2.25 | 0.31 | -0.03 | 0.62 | 2.309 | 0.530 | 29.02 | 17.9 |
| 5.5 | 5.49 | 4.64 | 5.47 | -0.43 | -0.25 | -0.29 | 2.82 | 2.35 | 2.54 | 0.22 | -0.26 | 0.83 | 2.345 | 0.548 | 30.53 | 18.6 |
| 5.6 | 5.85 | 5.11 | 5.59 | -0.34 | 0.04 | -0.26 | 2.62 | 2.40 | 2.96 | -0.01 | -0.26 | 0.67 | 2.413 | 0.551 | 31.29 | 19.3 |
| 5.7 | 6.32 | 5.32 | 5.53 | -0.33 | 0.05 | 0.04 | 3.39 | 2.75 | 3.27 | -0.27 | -0.20 | 0.59 | 2.475 | 0.634 | 36.62 | 20.6 |
| 5.8 | 6.14 | 5.09 | 5.43 | 0.11 | 0.29 | -0.05 | 4.25 | 3.03 | 3.65 | -0.11 | 0.25 | 0.52 | 2.469 | 0.738 | 43.37 | 21.4 |
| 5.9 | 4.63 | 5.28 | 5.04 | -0.18 | 0.21 | 0.05 | 4.36 | 2.68 | 3.59 | 0.03 | 0.07 | 0.55 | 2.356 | 0.752 | 44.97 | 20.5 |
| 6.0 | 4.43 | 5.03 | 4.61 | 0.07 | -0.05 | -0.14 | 4.11 | 3.17 | 3.50 | -0.20 | 0.40 | 0.53 | 2.302 | 0.780 | 47.45 | 20.2 |
| 6.1 | 5.05 | 4.97 | 4.53 | 0.30 | -0.16 | -0.08 | 4.60 | 3.19 | 3.87 | 0.01 | 0.15 | 0.38 | 2.352 | 0.826 | 51.06 | 21.1 |
| 6.2 | 3.89 | 4.38 | 4.49 | -0.06 | -0.26 | 0.07 | 4.33 | 3.65 | 3.31 | 0.01 | 0.19 | 0.44 | 2.229 | 0.844 | 53.07 | 20.1 |
| 6.3 | 4.15 | 4.42 | 4.75 | -0.10 | -0.25 | 0.26 | 4.68 | 3.97 | 4.60 | -0.17 | 0.00 | 1.14 | 2.313 | 0.954 | 60.94 | 22.1 |
| 6.4 | 3.23 | 3.77 | 3.41 | 0.00 | -0.37 | -0.52 | 4.69 | 3.95 | 4.33 | -0.12 | -0.15 | 1.21 | 2.123 | 1.019 | 66.09 | 21.6 |
| 6.5 | 2.96 | 4.01 | 3.65 | 0.08 | 0.02 | -0.75 | 4.31 | 3.50 | 3.74 | -0.11 | -0.22 | 0.59 | 2.094 | 0.919 | 60.56 | 20.1 |
| 6.6 | 2.87 | 4.09 | 3.89 | -0.05 | 0.00 | -0.76 | 3.95 | 3.50 | 3.83 | 0.02 | -0.15 | 0.33 | 2.102 | 0.895 | 59.88 | 19.7 |
| 6.7 | 3.16 | 4.14 | 3.43 | 0.10 | 0.20 | -0.38 | 4.05 | 4.78 | 4.45 | -0.09 | -0.07 | 0.00 | 2.153 | 1.028 | 69.84 | 21.7 |
| 6.8 | 2.87 | 3.58 | 3.51 | 0.20 | 0.21 | -0.48 | 4.40 | 4.52 | 4.82 | 0.05 | 0.08 | 0.23 | 2.118 | 1.081 | 74.53 | 22.3 |
| 6.9 | 2.59 | 2.42 | 2.12 | 0.25 | -0.05 | 0.19 | 4.51 | 5.04 | 4.36 | 0.11 | 0.23 | 0.23 | 1.948 | 1.190 | 83.24 | 22.9 |
| 7.0 | 2.03 | 2.05 | 2.22 | -0.23 | -0.04 | -0.33 | 4.31 | 4.10 | 3.60 | 0.31 | 0.04 | 0.69 | 1.819 | 1.100 | 78.07 | 20.6 |
| 7.1 | 1.62 | 1.86 | 2.17 | -0.21 | -0.06 | -0.75 | 4.24 | 3.70 | 4.15 | 0.21 | 0.12 | 0.75 | 1.779 | 1.133 | 81.52 | 21.3 |
| 7.2 | 1.40 | 1.83 | 1.71 | -0.34 | -0.18 | -0.80 | 3.87 | 3.37 | 3.64 | -0.09 | -0.17 | 0.31 | 1.678 | 1.081 | 78.89 | 20.2 |
| 7.3 | 1.36 | 2.11 | 2.17 | -0.19 | -0.14 | -0.74 | 3.39 | 3.06 | 3.55 | -0.18 | -0.10 | 0.23 | 1.689 | 0.988 | 73.07 | 18.3 |
| 7.4 | 1.52 | 2.18 | 1.77 | -0.14 | 0.15 | -0.78 | 3.44 | 3.10 | 3.32 | -0.26 | -0.07 | 0.06 | 1.670 | 0.983 | 73.75 | 18.0 |
| 7.5 | 1.34 | 1.91 | 1.88 | 0.06 | -0.01 | -0.55 | 3.12 | 2.94 | 3.13 | -0.11 | -0.04 | 0.01 | 1.615 | 0.948 | 72.04 | 16.8 |
| 7.6 | 1.38 | 2.06 | 1.71 | 0.11 | -0.08 | -0.68 | 3.29 | 3.01 | 3.06 | -0.04 | -0.01 | -0.05 | 1.624 | 0.960 | 73.94 | 17.3 |
| 7.7 | 1.23 | 1.82 | 1.77 | -0.06 | 0.08 | -0.45 | 2.92 | 2.90 | 2.85 | 0.11 | 0.02 | -0.20 | 1.567 | 0.922 | 71.97 | 16.0 |
| 7.8 | 1.24 | 1.94 | 1.71 | -0.06 | 0.07 | -0.41 | 2.92 | 2.80 | 3.04 | 0.03 | -0.02 | -0.02 | 1.577 | 0.926 | 73.21 | 16.2 |
| 7.9 | 0.99 | 1.61 | 1.35 | -0.05 | -0.02 | -0.67 | 2.58 | 2.69 | 2.72 | -0.06 | 0.09 | -0.01 | 1.464 | 0.910 | 72.86 | 15.8 |
| 8.0 | 1.04 | 1.62 | 1.53 | -0.08 | -0.13 | -0.58 | 2.28 | 2.33 | 2.31 | -0.12 | 0.06 | -0.34 | 1.430 | 0.806 | 65.38 | 13.2 |
| 8.1 | 1.26 | 1.71 | 1.42 | -0.16 | -0.01 | -0.36 | 1.84 | 2.27 | 2.12 | -0.16 | -0.01 | -0.41 | 1.416 | 0.734 | 60.25 | 11.2 |
| 8.2 | 1.48 | 1.72 | 1.56 | -0.03 | -0.05 | -0.29 | 1.96 | 2.10 | 2.15 | -0.18 | -0.03 | -0.25 | 1.448 | 0.715 | 59.42 | 11.0 |
| 8.3 | 1.56 | 2.14 | 1.86 | 0.02 | 0.03 | -0.43 | 1.82 | 1.97 | 2.07 | -0.18 | -0.01 | -0.33 | 1.508 | 0.648 | 54.49 | 10.2 |
| 8.4 | 1.54 | 2.09 | 1.73 | 0.20 | -0.07 | -0.26 | 1.72 | 2.09 | 1.95 | -0.12 | -0.01 | -0.32 | 1.485 | 0.647 | 55.06 | 9.9 |
| 8.5 | 1.79 | 2.20 | 1.80 | 0.19 | -0.17 | -0.27 | 1.74 | 2.14 | 1.88 | -0.08 | -0.01 | -0.36 | 1.525 | 0.630 | 54.24 | 9.9 |
| 8.6 | 1.78 | 2.23 | 2.04 | 0.14 | -0.11 | -0.12 | 1.64 | 2.24 | 2.01 | 0.04 | -0.11 | -0.45 | 1.554 | 0.631 | 55.02 | 10.1 |
| 8.7 | 1.92 | 1.76 | 1.90 | -0.02 | 0.11 | -0.02 | 1.73 | 2.40 | 2.01 | 0.23 | -0.13 | -0.42 | 1.521 | 0.674 | 59.39 | 10.7 |
| 8.8 | 2.00 | 1.82 | 1.87 | -0.02 | 0.09 | 0.04 | 1.66 | 2.14 | 2.14 | 0.06 | -0.12 | -0.45 | 1.523 | 0.651 | 58.08 | 10.3 |
| 8.9 | 1.97 | 1.84 | 1.72 | 0.05 | 0.17 | 0.18 | 1.77 | 1.99 | 1.93 | 0.04 | 0.03 | -0.28 | 1.498 | 0.633 | 57.10 | 9.9 |
| 9.0 | 2.16 | 1.90 | 2.02 | -0.01 | 0.06 | 0.17 | 1.96 | 1.98 | 1.82 | 0.12 | 0.02 | -0.09 | 1.552 | 0.618 | 56.34 | 10.0 |
| 9.1 | 1.83 | 1.95 | 1.79 | -0.09 | -0.01 | 0.07 | 1.85 | 1.86 | 1.99 | -0.08 | 0.08 | -0.07 | 1.502 | 0.632 | 58.32 | 9.8 |
| 9.2 | 1.84 | 1.78 | 1.75 | -0.08 | -0.04 | 0.01 | 1.53 | 1.73 | 1.66 | -0.05 | 0.06 | -0.08 | 1.453 | 0.565 | 52.69 | 8.3 |
| 9.3 | 2.02 | 2.01 | 1.97 | 0.00 | -0.03 | -0.05 | 1.50 | 1.60 | 1.56 | -0.17 | 0.08 | -0.09 | 1.506 | 0.516 | 48.61 | 8.0 |
| 9.4 | 2.06 | 2.18 | 1.94 | 0.13 | -0.08 | -0.02 | 1.51 | 1.70 | 1.56 | -0.05 | -0.08 | -0.11 | 1.526 | 0.521 | 49.64 | 8.2 |
| 9.5 | 2.04 | 1.95 | 1.94 | 0.10 | 0.10 | 0.12 | 1.40 | 1.53 | 1.41 | -0.01 | -0.01 | -0.09 | 1.488 | 0.486 | 46.82 | 7.4 |
| 9.6 | 2.14 | 2.23 | 2.09 | 0.09 | -0.09 | 0.06 | 1.27 | 1.30 | 1.24 | 0.09 | 0.00 | -0.02 | 1.526 | 0.417 | 40.56 | 6.9 |
| 9.7 | 2.22 | 2.29 | 2.22 | 0.02 | 0.01 | 0.00 | 1.34 | 1.46 | 1.30 | 0.09 | -0.05 | -0.11 | 1.560 | 0.437 | 43.00 | 7.5 |
| 9.8 | 2.51 | 2.48 | 2.46 | -0.01 | -0.02 | 0.05 | 1.20 | 1.28 | 1.17 | 0.04 | -0.05 | 0.02 | 1.620 | 0.375 | 37.28 | 7.5 |
| 9.9 | 2.53 | 2.62 | 2.60 | -0.01 | 0.04 | 0.05 | 1.24 | 1.23 | 1.11 | 0.01 | 0.04 | -0.05 | 1.648 | 0.363 | 36.42 | 7.7 |
| 10.0 | 2.61 | 2.71 | 2.77 | 0.03 | -0.04 | 0.03 | 1.26 | 1.38 | 1.21 | 0.02 | -0.04 | 0.01 | 1.685 | 0.381 | 38.62 | 8.4 |
| 10.1 | 2.82 | 2.85 | 2.93 | 0.03 | -0.01 | -0.03 | 1.24 | 1.31 | 1.27 | 0.05 | -0.07 | 0.05 | 1.733 | 0.367 | 37.57 | 8.8 |
| 10.2 | 3.06 | 2.93 | 3.25 | 0.01 | 0.05 | -0.02 | 1.38 | 1.58 | 1.45 | 0.06 | 0.00 | -0.01 | 1.802 | 0.408 | 42.19 | 10.1 |
| 10.3 | 3.18 | 3.07 | 3.11 | -0.01 | 0.03 | -0.03 | 1.41 | 1.49 | 1.71 | 0.09 | -0.02 | 0.00 | 1.815 | 0.423 | 44.16 | 10.4 |
| 10.4 | 3.24 | 3.18 | 3.18 | -0.08 | 0.02 | -0.05 | 1.64 | 1.64 | 1.72 | 0.07 | 0.06 | -0.10 | 1.845 | 0.452 | 47.61 | 11.1 |
| 10.5 | 3.34 | 3.34 | 3.32 | -0.04 | -0.11 | 0.07 | 1.78 | 1.79 | 1.80 | 0.05 | 0.04 | -0.02 | 1.886 | 0.474 | 50.49 | 11.8 |
| 10.6 | 3.39 | 3.32 | 3.21 | -0.12 | 0.01 | -0.01 | 1.87 | 1.94 | 2.02 | 0.08 | -0.05 | 0.10 | 1.889 | 0.515 | 55.28 | 12.3 |
| 10.7 | 3.45 | 3.50 | 3.30 | -0.09 | -0.01 | -0.07 | 2.12 | 1.97 | 2.06 | -0.04 | 0.03 | 0.07 | 1.924 | 0.533 | 57.76 | 12.9 |
| 10.8 | 3.38 | 3.43 | 3.27 | -0.08 | -0.02 | -0.08 | 2.41 | 2.39 | 2.29 | -0.02 | -0.03 | 0.04 | 1.932 | 0.611 | 66.87 | 13.8 |
| 10.9 | 3.37 | 3.49 | 3.40 | 0.01 | 0.03 | -0.12 | 2.45 | 2.36 | 2.28 | -0.02 | 0.00 | 0.03 | 1.946 | 0.607 | 67.06 | 14.0 |
| 11.0 | 3.38 | 3.59 | 3.30 | 0.01 | -0.04 | -0.06 | 2.43 | 2.68 | 2.40 | 0.13 | 0.03 | -0.03 | 1.958 | 0.640 | 71.35 | 14.5 |
| 11.1 | 3.36 | 3.35 | 3.36 | -0.15 | 0.08 | -0.12 | 2.67 | 2.74 | 2.49 | 0.00 | -0.10 | -0.09 | 1.953 | 0.674 | 75.86 | 14.9 |
| 11.2 | 3.25 | 3.25 | 3.34 | -0.12 | 0.06 | -0.06 | 2.67 | 2.93 | 2.50 | -0.16 | 0.10 | -0.12 | 1.941 | 0.696 | 79.06 | 15.0 |
| 11.3 | 3.30 | 3.22 | 3.48 | -0.02 | 0.00 | 0.02 | 2.81 | 2.93 | 2.84 | -0.02 | 0.06 | 0.07 | 1.965 | 0.728 | 83.36 | 15.7 |
| 11.4 | 3.30 | 3.14 | 3.39 | 0.02 | 0.12 | -0.11 | 2.96 | 2.94 | 2.97 | -0.07 | 0.11 | -0.06 | 1.961 | 0.754 | 87.17 | 16.0 |
| 11.5 | 3.04 | 3.12 | 3.13 | -0.01 | -0.03 | -0.03 | 3.00 | 3.09 | 3.10 | 0.04 | 0.04 | -0.17 | 1.931 | 0.794 | 92.50 | 16.2 |
| 11.6 | 3.17 | 2.93 | 3.26 | 0.03 | -0.07 | 0.01 | 3.03 | 2.95 | 2.98 | -0.10 | -0.04 | -0.08 | 1.929 | 0.774 | 90.98 | 15.9 |
| 11.7 | 3.03 | 3.05 | 3.03 | 0.10 | -0.07 | 0.10 | 3.27 | 3.05 | 3.33 | 0.09 | -0.01 | 0.00 | 1.931 | 0.833 | 98.77 | 16.8 |
| 11.8 | 2.91 | 3.23 | 2.92 | -0.03 | 0.05 | 0.10 | 3.36 | 3.06 | 3.06 | 0.06 | -0.02 | 0.02 | 1.921 | 0.822 | 98.32 | 16.6 |
| 11.9 | 2.81 | 3.01 | 3.11 | -0.08 | 0.05 | -0.09 | 3.38 | 3.41 | 3.37 | 0.07 | -0.06 | 0.06 | 1.934 | 0.876 | 105.64 | 17.5 |
| 12.0 | 2.76 | 2.92 | 2.97 | -0.20 | -0.02 | -0.06 | 3.50 | 3.47 | 3.58 | -0.12 | -0.05 | -0.02 | 1.928 | 0.912 | 110.95 | 18.0 |
| 12.1 | 2.66 | 3.12 | 2.72 | 0.02 | 0.04 | -0.06 | 3.47 | 3.53 | 3.60 | -0.08 | 0.05 | 0.07 | 1.919 | 0.920 | 112.88 | 18.1 |
| 12.2 | 2.76 | 2.77 | 2.84 | -0.02 | 0.07 | -0.05 | 3.40 | 3.84 | 3.53 | -0.04 | 0.04 | -0.07 | 1.915 | 0.937 | 115.88 | 18.3 |
| 12.3 | 2.87 | 2.61 | 2.92 | 0.10 | 0.01 | 0.03 | 3.74 | 3.86 | 3.86 | -0.08 | 0.09 | -0.01 | 1.941 | 0.985 | 122.73 | 19.3 |
| 12.4 | 2.53 | 2.55 | 2.59 | 0.03 | -0.02 | -0.18 | 3.96 | 3.89 | 3.95 | 0.03 | 0.04 | 0.01 | 1.904 | 1.033 | 129.82 | 19.8 |
| 12.5 | 2.29 | 2.30 | 2.33 | -0.10 | -0.05 | -0.02 | 4.01 | 3.91 | 4.08 | 0.05 | 0.10 | -0.03 | 1.861 | 1.075 | 136.19 | 20.3 |
| 12.6 | 2.14 | 2.27 | 2.34 | -0.07 | -0.11 | -0.19 | 3.96 | 3.92 | 4.07 | -0.03 | -0.02 | -0.05 | 1.847 | 1.078 | 137.72 | 20.3 |
| 12.7 | 2.14 | 2.33 | 2.17 | -0.05 | 0.00 | -0.11 | 4.08 | 4.18 | 4.11 | -0.10 | -0.05 | -0.15 | 1.857 | 1.110 | 142.92 | 20.9 |
| 13.0 | 1.71 | 1.79 | 1.71 | 0.05 | 0.03 | -0.02 | 4.10 | 4.23 | 3.89 | -0.13 | 0.01 | -0.06 | 1.757 | 1.160 | 152.86 | 21.4 |
| 13.5 | 1.18 | 1.06 | 1.19 | 0.13 | 0.02 | 0.17 | 4.28 | 4.18 | 4.08 | -0.07 | -0.03 | -0.08 | 1.655 | 1.263 | 172.79 | 23.4 |
| 14.0 | 0.58 | 0.55 | 0.72 | 0.02 | 0.04 | -0.02 | 3.80 | 3.92 | 3.91 | 0.00 | -0.03 | 0.09 | 1.508 | 1.285 | 182.39 | 24.1 |
| 14.5 | 0.29 | 0.15 | 0.26 | 0.04 | 0.15 | -0.10 | 3.65 | 3.50 | 3.64 | 0.08 | 0.05 | 0.14 | 1.386 | 1.299 | 190.85 | 24.9 |
| 15.0 | -0.19 | -0.25 | -0.43 | 0.01 | -0.06 | -0.11 | 3.36 | 3.41 | 3.52 | 0.09 | 0.02 | 0.02 | 1.257 | 1.366 | 207.71 | 27.8 |
| 15.5 | -0.41 | -0.45 | -0.50 | 0.00 | 0.07 | -0.06 | 3.22 | 3.05 | 3.22 | 0.12 | -0.04 | -0.05 | 1.171 | 1.351 | 212.25 | 28.4 |
| 16.0 | -0.85 | -0.79 | -0.77 | -0.05 | 0.03 | 0.03 | 2.89 | 2.76 | 2.92 | 0.03 | 0.08 | 0.00 | 1.040 | 1.373 | 222.68 | 31.2 |
| 16.5 | -1.00 | -1.01 | -1.04 | -0.02 | -0.08 | 0.00 | 2.33 | 2.35 | 2.36 | -0.02 | 0.08 | -0.04 | 0.877 | 1.338 | 223.69 | 33.9 |
| 17.0 | -0.99 | -0.92 | -1.04 | -0.01 | 0.01 | -0.02 | 1.94 | 1.85 | 1.88 | 0.05 | -0.01 | 0.03 | 0.758 | 1.249 | 215.18 | 34.8 |
| 17.5 | -0.94 | -0.82 | -0.85 | -0.01 | -0.04 | -0.04 | 1.57 | 1.61 | 1.57 | 0.03 | 0.01 | 0.01 | 0.684 | 1.158 | 205.35 | 34.5 |
| 18.0 | -0.78 | -0.63 | -0.79 | -0.03 | -0.01 | -0.05 | 1.27 | 1.30 | 1.34 | 0.02 | -0.02 | -0.03 | 0.617 | 1.057 | 192.81 | 33.8 |
| 18.5 | -0.65 | -0.56 | -0.56 | 0.00 | -0.01 | -0.08 | 1.18 | 1.18 | 1.11 | 0.00 | 0.00 | 0.05 | 0.595 | 0.973 | 182.42 | 31.8 |
| 19.0 | -0.53 | -0.47 | -0.47 | -0.04 | -0.01 | -0.04 | 0.95 | 1.12 | 1.01 | 0.02 | 0.02 | -0.05 | 0.568 | 0.903 | 173.82 | 30.8 |
| 19.5 | -0.42 | -0.29 | -0.39 | -0.01 | -0.02 | -0.05 | 0.88 | 1.02 | 0.98 | 0.01 | 0.01 | -0.05 | 0.575 | 0.836 | 165.31 | 27.9 |
| 20.0 | -0.36 | -0.34 | -0.32 | 0.00 | -0.03 | 0.00 | 0.86 | 0.97 | 0.90 | -0.02 | -0.02 | -0.02 | 0.562 | 0.809 | 163.92 | 27.4 |
| 20.5 | -0.32 | -0.34 | -0.30 | -0.02 | 0.00 | -0.01 | 0.78 | 0.84 | 0.80 | -0.02 | -0.01 | -0.05 | 0.524 | 0.771 | 160.24 | 28.3 |
| 21.0 | -0.22 | -0.28 | -0.27 | -0.01 | 0.00 | 0.01 | 0.64 | 0.71 | 0.69 | 0.01 | -0.01 | -0.03 | 0.483 | 0.701 | 149.15 | 28.2 |
| 21.5 | -0.19 | -0.24 | -0.19 | 0.01 | 0.01 | 0.02 | 0.62 | 0.63 | 0.59 | -0.01 | 0.01 | -0.02 | 0.469 | 0.653 | 142.36 | 27.4 |
| 22.0 | -0.11 | -0.18 | -0.16 | -0.01 | -0.02 | 0.02 | 0.55 | 0.57 | 0.56 | 0.01 | 0.02 | -0.03 | 0.463 | 0.605 | 134.83 | 26.1 |
| 22.5 | -0.08 | -0.12 | -0.10 | -0.01 | -0.02 | 0.02 | 0.50 | 0.50 | 0.50 | 0.00 | 0.00 | 0.00 | 0.452 | 0.550 | 125.48 | 25.1 |
| 23.0 | -0.04 | -0.06 | -0.03 | 0.00 | 0.00 | -0.01 | 0.45 | 0.45 | 0.44 | 0.00 | -0.01 | 0.00 | 0.453 | 0.495 | 115.51 | 23.2 |
| 23.5 | -0.01 | -0.03 | -0.02 | 0.00 | -0.02 | 0.01 | 0.40 | 0.39 | 0.39 | 0.01 | -0.02 | 0.00 | 0.430 | 0.455 | 108.46 | 23.7 |
| 24.0 | 0.05 | 0.04 | 0.05 | 0.01 | 0.00 | 0.00 | 0.35 | 0.35 | 0.34 | 0.00 | -0.02 | 0.00 | 0.446 | 0.389 | 94.61 | 20.5 |
| 24.5 | 0.09 | 0.08 | 0.07 | -0.01 | 0.01 | 0.00 | 0.32 | 0.31 | 0.32 | 0.01 | 0.00 | -0.01 | 0.452 | 0.351 | 87.04 | 19.0 |
| 25.0 | 0.14 | 0.13 | 0.14 | -0.01 | 0.00 | 0.00 | 0.29 | 0.29 | 0.29 | 0.00 | 0.00 | -0.01 | 0.476 | 0.302 | 76.54 | 16.1 |

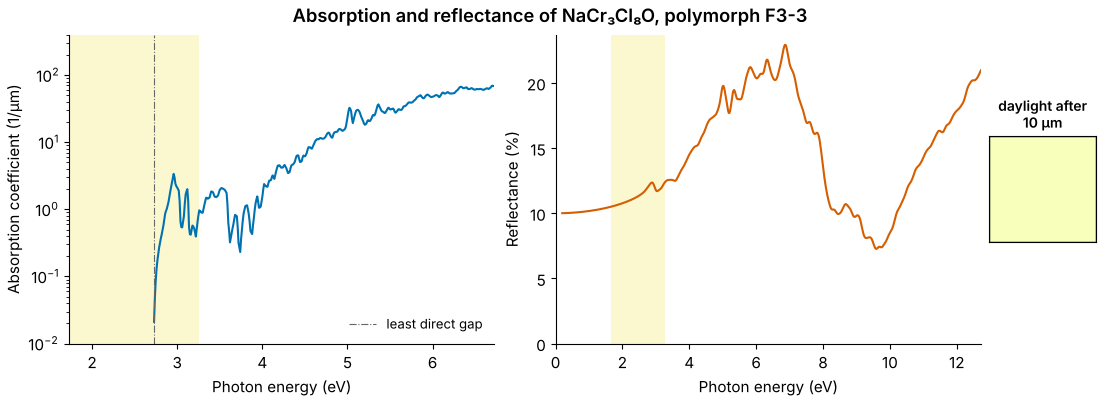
The absorption coefficient of the mean permittivity (left), and the reflectance face on as a mean over polarisations, smoothed by 0.05 eV (middle), moved up by 0.99 eV to HSE06's gap. Yellow marks the visible range. The square is the colour of daylight after 10 µm of the crystal, with no loss to reflection.

Daylight that has passed 10 µm of the crystal has the CIELAB coordinates L* 100, a* -16, b* 35, which is yellow-green. With no shift it has L* 12, a* 11, b* -11, which is dark violet. Daylight and the eye are the CIE's standards, D65 and the observer of 1931.

These are the most prominent peaks of the mean ε₂ between bands below 13 eV, after smoothing by 0.1 eV. The shares are those of the transitions within 0.25 eV of each, by the shells on which they start and end.

| Energy (eV) | ε₂ | Largest shares |
| --- | --- | --- |
| 2.98 | 0.21 | O p → Cr d 42%, Cr d → Cr d 36% and O p → Cl p 8% |
| 6.86 | 4.51 | Cl p → Cr d 60%, Cr d → Cr d 13% and O p → Cr d 13% |

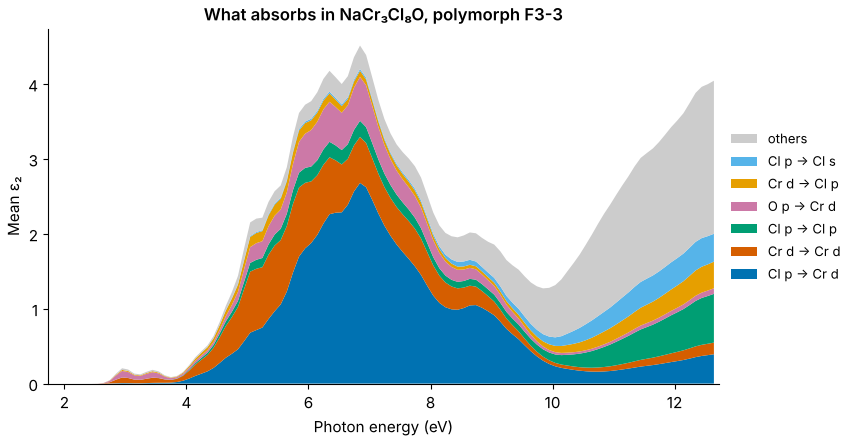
The mean ε₂, moved up by 0.99 eV to HSE06's gap, smoothed by 0.1 eV and split by the shells on which its transitions start and end. The shares are those at the coarser mesh's points, by the states' weights in the atoms' spheres.

#### Energy loss and films

A fast electron loses energy in proportion to −Im(1/ε), which peaks at a plasmon, where ε₁ passes through zero. A peak at which ε₁ stays far from zero comes from transitions between bands, and the main plasmon can lie above the range shown. Local fields, which are left out, move such peaks, and transitions above 30 eV count here only by their static part. The curve is highest near the end of its range, and isn't reliable there, since local fields can damp such a rise strongly and the calculated bands are running out.

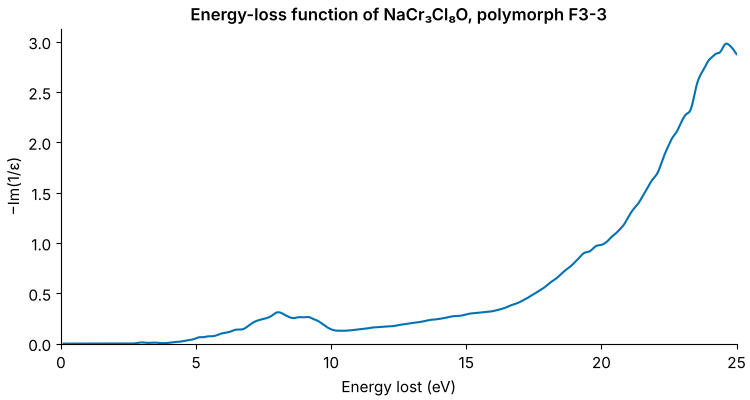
The loss function of the mean permittivity, as fast electrons would see it at small angles, moved up by 0.99 eV to HSE06's gap, smoothed by 0.1 eV.

A free-standing film of thickness d passes the share |(1 − r²) e^(iδ) / (1 − r² e^(2iδ))|² of the light, with r = (√ε − 1)/(√ε + 1) and δ = 2π √ε d/λ. The table gives it in %, for the mean permittivity.

| Wavelength (nm) | 50 nm | 200 nm | 1000 nm |
| --- | --- | --- | --- |
| 193 | 3.6 | 0.0 | 0.0 |
| 248 | 22.6 | 0.7 | 0.0 |
| 355 | 58.1 | 46.6 | 12.6 |
| 405 | 60.9 | 86.7 | 49.4 |
| 486 | 64.7 | 69.4 | 70.3 |
| 589 | 70.6 | 69.9 | 77.1 |
| 656 | 74.0 | 84.2 | 100.0 |
| 1064 | 87.0 | 77.7 | 71.2 |
| 1550 | 93.2 | 66.6 | 66.6 |
| 2500 | 97.2 | 74.8 | 67.2 |

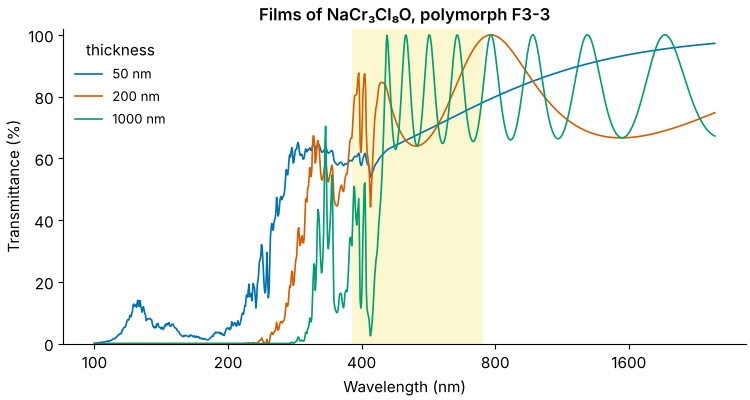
The transmittance of free-standing films of fine grains, with their interference fringes, moved up by 0.99 eV to HSE06's gap. Yellow marks the visible range.

#### Refractive index

Under the gap the principal indices are the roots of the tensor's eigenvalues, and the birefringence is the greatest less the least. The lattice's part, which lowers the index in the infrared, is left out.

| Wavelength (nm) | Least | Middle | Greatest | Mean | Birefringence |
| --- | --- | --- | --- | --- | --- |
| 486 | 1.952 | 2.044 | 2.070 | 2.022 | 0.117 |
| 589 | 1.924 | 2.004 | 2.022 | 1.983 | 0.098 |
| 656 | 1.914 | 1.990 | 2.007 | 1.970 | 0.093 |
| 1064 | 1.890 | 1.959 | 1.974 | 1.941 | 0.084 |
| 1550 | 1.883 | 1.950 | 1.964 | 1.932 | 0.081 |
| 2500 | 1.879 | 1.945 | 1.959 | 1.928 | 0.080 |
| 5000 | 1.877 | 1.943 | 1.957 | 1.926 | 0.080 |

The Abbe number is (n₅₈₉ − 1)/(n₄₈₆ − n₆₅₆) = 0.9834/0.05171 = 19. Infrared phonons and excitons, which are missing, would both lower it.

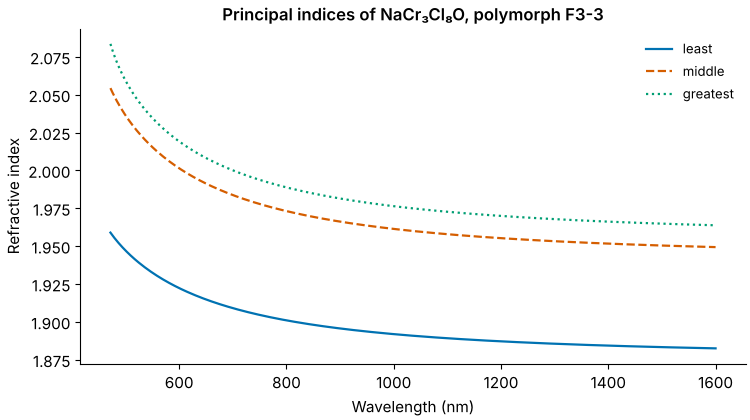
The three principal refractive indices where the crystal doesn't absorb by direct transitions, moved up by 0.99 eV to HSE06's gap. The lattice's part is left out.

Up to 2.05 eV the mean permittivity fits Sellmeier's form n² = 2.4800 + 1.2265 λ²/(λ² − 0.05452), with λ in µm, and misses by 9.7e-05 as a root mean square. From it come the group index, n − λ dn/dλ, and the dispersion of the group velocity, λ³/(2πc²) d²n/dλ². The lattice's part, which turns the dispersion negative in the infrared, is left out.

| Wavelength (nm) | Index | Group index | Dispersion (fs²/mm) |
| --- | --- | --- | --- |
| 656 | 1.971 | 2.074 | 424 |
| 1064 | 1.941 | 1.975 | 202 |
| 1550 | 1.933 | 1.948 | 128 |
| 2500 | 1.928 | 1.934 | 76 |

#### As a solar absorber

A film of thickness d with a mirror behind it absorbs the share 1 − exp(−2αd) of each energy in the standard spectrum AM1.5G (ASTM G173, 1000 W/m²), which gives its short-circuit current J. Its dark current is taken as the emission of a perfect absorber with its gap of 2.7167 eV, without spin–orbit coupling, at 300 K: J₀ = 2πq (kT)³ (x² + 2x + 2) exp(−x)/(h³c²) = 7.08e-40 mA/cm², with q the electron's charge and x the gap over kT. So a weak edge lowers the current, and isn't allowed to raise the open-circuit voltage, V = kT ln(J/J₀ + 1)/q. The efficiency is the greatest power on the diode's curve, J × V × the fill factor, over the sunlight's. All the sunlight above the gap would give 3.8 mA/cm² and 8.5%, which is Shockley and Queisser's limit. Defects, reflection and transport are left out.

| Thickness (nm) | J (mA/cm²) | Share of the light above the gap (%) | V (V) | Fill factor | Efficiency (%) |
| --- | --- | --- | --- | --- | --- |
| 50 | 0.37 | 10 | 2.305 | 0.939 | 0.8 |
| 100 | 0.69 | 18 | 2.321 | 0.939 | 1.5 |
| 200 | 1.20 | 31 | 2.335 | 0.940 | 2.6 |
| 500 | 2.10 | 55 | 2.350 | 0.940 | 4.6 |
| 1000 | 2.75 | 72 | 2.357 | 0.940 | 6.1 |
| 2000 | 3.21 | 84 | 2.361 | 0.940 | 7.1 |
| 5000 | 3.53 | 92 | 2.363 | 0.940 | 7.8 |

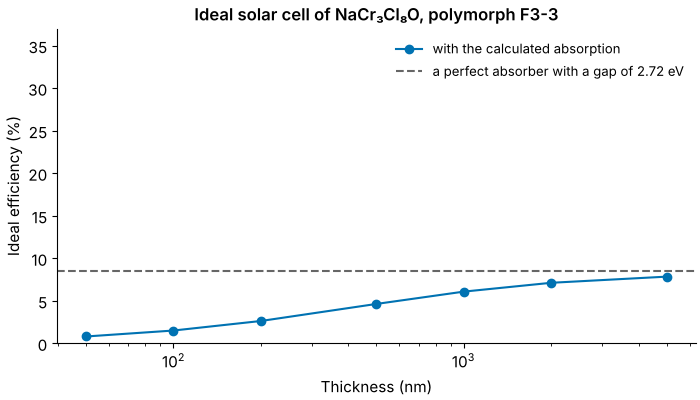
An ideal solar cell's efficiency against the film's thickness, with two passes of the light and a perfect absorber's dark current.

#### Error bars

Each value was found again from the coarser mesh's spectrum, and with the gap raised by its own error bar. Its error bar is the root of the sum of the two changes' squares. That covers the sampling of the Brillouin zone alone, and not along a₃, where both meshes have the same count. The last column has each value with r²SCAN+rVV10+U's own gap, and so shows how much it hangs on the functional. Neither covers excitons, local fields or the lattice's motion.

|  | Finer mesh | Coarser mesh | Gap raised by its error bar | ± | With no shift |
| --- | --- | --- | --- | --- | --- |
| Mean electronic permittivity after the shift | 3.706 | 3.710 | 3.706 | 0.003 | 4.070 |
| Least principal permittivity | 3.522 | 3.529 | 3.521 | 0.007 | 3.837 |
| Greatest principal permittivity | 3.826 | 3.831 | 3.826 | 0.005 | 4.221 |
| Mean index at 589 nm | 1.9834 | 1.9840 | 1.9833 | 0.0006 | – |
| Birefringence at 589 nm without local fields | 0.0978 | 0.0969 | 0.0978 | 0.0010 | – |
| Abbe number | 19.0 | 19.3 | 19.0 | 0.3 | – |
| Energy at which absorption first reaches 1 per µm (eV) | 2.875 | 2.858 | 2.876 | 0.017 | 1.912 |
| Absorption 0.5 eV above the least direct gap (1/µm) | 0.49 | 0.57 | 0.49 | 0.08 | 0.32 |
| Absorption 1 eV above the least direct gap (1/µm) | 0.28 | 0.57 | 0.28 | 0.28 | 0.18 |
| Ideal solar efficiency of a 500 nm film (%) | 4.64 | 4.66 | 4.62 | 0.03 | 14.11 |
| Ideal solar efficiency of a 2 µm film (%) | 7.12 | 7.25 | 7.10 | 0.13 | 23.57 |
| Solar limit of a perfect absorber with the same gap (%) | 8.52 | 8.52 | 8.50 | 0.02 | 28.64 |
| Reflectance at 589 nm (%) | 10.87 | 10.87 | 10.86 | 0.01 | 12.78 |

The error bar of HSE06's gaps is the 0.0012 eV between its two meshes, and covers the mesh alone.

#### Limits

The shift rests on HSE06. Another hybrid can give another gap, which the error bars don't cover.

Local fields differ between the axes, so they can change the birefringence by far more than its error bar here. A self-consistent response to a field includes them, and this spectrum doesn't.

Transitions within an open shell (d–d or f–f), which are weak but can set a crystal's colour, aren't described by independent electrons. Nor are the multiplets and the pull of a hole left in such a shell, so an edge that starts on one is rough.



Further known sources of error: the limited number of empty bands.

## Carrier masses of NaCr3Cl8O (F3-3)

The bands are VASP's, in r²SCAN, with a Hubbard U where the polymorph has one.

The values are those of state F3-3, which stands for the polymorph.

### The bands

The cell, in Å, is the one relaxed in r²SCAN+rVV10, with 26 atoms. Tensors below are in its Cartesian frame, directions in square brackets are the nearest short multiples of its vectors, within 8°, and k-points are fractions of its reciprocal vectors.

```
    5.9283    -0.0115     0.0055
    2.5974     7.8325     0.0205
    0.0875     2.2247    11.4896
```

The density was found in r²SCAN+U without spin–orbit coupling, in VASP, with plane waves to 500 eV on a 5×4×3 mesh. rVV10, which serves the forces, is left out. U − J is 2.2 eV on Cr d, as fixed by matching HSE06's moment in this compound. The moments were started parallel, as in the lowest of the calculated orders, and the cell ended with 18.0 μB. That state is kept at every temperature. That parts the two spins' edges by 1150 meV for holes and 1174 meV for electrons. Once heat disorders the moments both spins would count alike, which can double a band's effective density of states and add up to (k/e) ln 2 to the size of its Seebeck coefficient.

VASP printed these iterations, with the energy, its change and the residuals:

```
       N       E                     dE             d eps       ncg     rms          rms(c)
DAV:   1     0.394079652490E+04    0.39408E+04   -0.94942E+04 21660   0.155E+03
DAV:   2     0.476908608775E+03   -0.34639E+04   -0.32922E+04 27810   0.863E+02
DAV:   3    -0.239096402982E+03   -0.71601E+03   -0.67785E+03 33135   0.420E+02
DAV:   4    -0.332892929932E+03   -0.93797E+02   -0.89918E+02 34875   0.182E+02
DAV:   5    -0.341959592459E+03   -0.90667E+01   -0.85917E+01 35520   0.639E+01
DAV:   6    -0.343165613857E+03   -0.12060E+01   -0.11581E+01 35760   0.207E+01    0.440E+01
DAV:   7    -0.251089476868E+03    0.92076E+02   -0.89508E+01 31635   0.918E+01    0.231E+01
DAV:   8    -0.250912807247E+03    0.17667E+00   -0.34653E+01 35340   0.497E+01    0.187E+01
DAV:   9    -0.251938816450E+03   -0.10260E+01   -0.30487E+00 33840   0.159E+01    0.146E+01
DAV:  10    -0.252230131845E+03   -0.29132E+00   -0.33607E+00 34395   0.187E+01    0.411E+00
DAV:  11    -0.252594459493E+03   -0.36433E+00   -0.55245E-01 34215   0.702E+00    0.263E+00
DAV:  12    -0.252624950307E+03   -0.30491E-01   -0.13277E-01 34935   0.653E+00    0.106E+00
DAV:  13    -0.252628296721E+03   -0.33464E-02   -0.28012E-02 34365   0.101E+00    0.615E-01
DAV:  14    -0.252626028907E+03    0.22678E-02   -0.12804E-02 33570   0.645E-01    0.279E-01
DAV:  15    -0.252626147855E+03   -0.11895E-03   -0.25745E-03 33630   0.382E-01    0.159E-01
DAV:  16    -0.252626119926E+03    0.27928E-04   -0.30647E-04 19155   0.174E-01    0.956E-02
DAV:  17    -0.252626207484E+03   -0.87557E-04   -0.55637E-04 24480   0.215E-01    0.426E-02
DAV:  18    -0.252626232285E+03   -0.24802E-04   -0.63560E-05 15165   0.128E-01    0.263E-02
DAV:  19    -0.252626246946E+03   -0.14661E-04   -0.50342E-05 14910   0.959E-02    0.163E-02
DAV:  20    -0.252626261395E+03   -0.14448E-04   -0.46877E-05 14250   0.102E-01    0.828E-03
DAV:  21    -0.252626266319E+03   -0.49243E-05   -0.34262E-05 13350   0.831E-02
   1 F= -.25262627E+03 E0= -.25262627E+03  d E =-.450502E-49  mag=    18.0000
```

Transport needs the bands' slopes within a few kT of each edge, which a uniform mesh smooths over where a valley is narrow. So the levels were found on an 8×6×4 mesh. No band bends sharply enough near an edge to need a finer spacing there. The mesh has 100 distinct k-points. 7 valence and 11 conduction levels come within 1.2 eV of the edges, and BoltzTraP2 fitted each by a Fourier series that reaches 85 Å in real space. The density, the levels and the fit took 2264 s on 60 CPUs (Intel Xeon).

These are the levels in eV that VASP returned at those k-points, beginning with the nearest to either edge. V1 is the highest valence level and C1 the lowest conduction level.

| k | V3 | V2 | V1 | C1 | C2 | C3 |
| --- | --- | --- | --- | --- | --- | --- |
| (0.5, 0.5, 0.5) | 1.9150 | 2.5902 | 2.7208 | 4.5862 | 4.6741 | 4.7009 |
| (0.5, 0, 0) | 1.9355 | 2.5902 | 2.7083 | 4.4428 | 4.6074 | 4.7265 |
| (0.5, 0, 0.25) | 1.9435 | 2.5892 | 2.7112 | 4.4444 | 4.6050 | 4.7021 |
| (0.5, 0.333, 0.5) | 1.9233 | 2.5899 | 2.7190 | 4.5571 | 4.6509 | 4.6993 |
| (0.5, 0.5, 0.25) | 1.9249 | 2.5906 | 2.7181 | 4.5829 | 4.6523 | 4.7187 |
| (0.5, 0, 0.5) | 1.9502 | 2.5882 | 2.7137 | 4.4463 | 4.6068 | 4.6795 |
| (0.5, 0.333, −0.25) | 1.9224 | 2.5901 | 2.7169 | 4.5536 | 4.6318 | 4.7105 |
| (0.5, 0.333, 0.25) | 1.9334 | 2.5909 | 2.7162 | 4.5624 | 4.6335 | 4.7227 |
| (0.5, 0.5, 0) | 1.9333 | 2.5911 | 2.7157 | 4.5780 | 4.6365 | 4.7272 |
| (0.5, 0.167, 0.5) | 1.9409 | 2.5889 | 2.7155 | 4.4857 | 4.6200 | 4.6882 |
| (0.375, 0, 0) | 1.9329 | 2.5967 | 2.6970 | 4.4491 | 4.6045 | 4.7286 |
| (0.375, 0, −0.25) | 1.9416 | 2.5944 | 2.7001 | 4.4495 | 4.5997 | 4.7042 |
| (0.5, 0.333, 0) | 1.9329 | 2.5911 | 2.7140 | 4.5606 | 4.6152 | 4.7274 |
| (0.5, 0.167, −0.25) | 1.9317 | 2.5893 | 2.7134 | 4.4848 | 4.6094 | 4.7017 |
| (0.5, 0.167, 0.25) | 1.9428 | 2.5902 | 2.7127 | 4.4855 | 4.6168 | 4.7160 |
| (0.375, 0, 0.25) | 1.9382 | 2.5973 | 2.6982 | 4.4519 | 4.6057 | 4.7040 |
| (0.375, 0, 0.5) | 1.9461 | 2.5950 | 2.7012 | 4.4526 | 4.6049 | 4.6813 |
| (0.5, 0.167, 0) | 1.9338 | 2.5905 | 2.7104 | 4.4850 | 4.6095 | 4.7269 |
| (0.375, 0.5, 0.5) | 1.9195 | 2.5979 | 2.7082 | 4.5884 | 4.6685 | 4.7059 |
| (0.375, 0.333, 0.5) | 1.9175 | 2.5957 | 2.7069 | 4.5669 | 4.6451 | 4.7047 |
| (0.375, −0.333, 0.5) | 1.9339 | 2.5991 | 2.7062 | 4.5594 | 4.6450 | 4.7032 |
| (0.375, 0.5, 0.25) | 1.9240 | 2.5994 | 2.7058 | 4.5849 | 4.6511 | 4.7203 |
| (0.375, 0.5, −0.25) | 1.9270 | 2.5979 | 2.7058 | 4.5907 | 4.6538 | 4.7195 |
| (0.375, 0.333, −0.25) | 1.9187 | 2.5948 | 2.7055 | 4.5646 | 4.6251 | 4.7146 |
| (0.375, 0.333, 0.25) | 1.9235 | 2.5974 | 2.7045 | 4.5698 | 4.6243 | 4.7265 |
| (0.375, −0.333, 0.25) | 1.9301 | 2.6006 | 2.7036 | 4.5596 | 4.6348 | 4.7098 |
| (0.375, 0.167, 0.5) | 1.9310 | 2.5942 | 2.7034 | 4.4936 | 4.6191 | 4.6933 |
| (0.375, 0.5, 0) | 1.9311 | 2.5994 | 2.7034 | 4.5866 | 4.6391 | 4.7279 |
| (0.375, −0.333, −0.25) | 1.9402 | 2.5998 | 2.7032 | 4.5654 | 4.6371 | 4.7228 |
| (0.375, 0.333, 0) | 1.9247 | 2.5965 | 2.7031 | 4.5691 | 4.6074 | 4.7310 |
| (0.375, 0.167, −0.25) | 1.9253 | 2.5930 | 2.7028 | 4.4907 | 4.6021 | 4.7069 |
| (0.375, −0.167, 0.5) | 1.9469 | 2.5977 | 2.7027 | 4.4915 | 4.6154 | 4.6897 |
| (0.25, 0, −0.25) | 1.9321 | 2.6037 | 2.6737 | 4.4620 | 4.5963 | 4.7092 |
| (0.25, 0, 0) | 1.9240 | 2.6075 | 2.6705 | 4.4622 | 4.5989 | 4.7331 |
| (0.375, 0.167, 0.25) | 1.9298 | 2.5963 | 2.7007 | 4.4931 | 4.6141 | 4.7199 |
| (0.375, −0.333, 0) | 1.9370 | 2.6013 | 2.7006 | 4.5667 | 4.6252 | 4.7250 |
| (0.375, −0.167, −0.25) | 1.9478 | 2.5981 | 2.7003 | 4.4905 | 4.6150 | 4.7172 |
| (0.375, 0.167, 0) | 1.9240 | 2.5951 | 2.7000 | 4.4908 | 4.6019 | 4.7308 |
| (0.375, −0.167, 0.25) | 1.9380 | 2.5997 | 2.6998 | 4.4923 | 4.6126 | 4.7014 |
| (0.25, 0, 0.5) | 1.9330 | 2.6073 | 2.6714 | 4.4640 | 4.6039 | 4.6908 |
| (0.25, 0, 0.25) | 1.9248 | 2.6112 | 2.6680 | 4.4641 | 4.6041 | 4.7126 |
| (0.375, −0.167, 0) | 1.9390 | 2.6002 | 2.6973 | 4.4914 | 4.6139 | 4.7259 |
| (0.125, 0, 0.5) | 1.9174 | 2.6102 | 2.6463 | 4.4720 | 4.6036 | 4.7038 |
| (0.125, 0, −0.25) | 1.9147 | 2.6053 | 2.6512 | 4.4736 | 4.5967 | 4.7169 |
| (0.125, 0, 0.25) | 1.9112 | 2.6135 | 2.6444 | 4.4737 | 4.6023 | 4.7192 |
| (0.125, 0, 0) | 1.9083 | 2.6083 | 2.6496 | 4.4752 | 4.5949 | 4.7350 |
| (0, 0, 0.5) | 1.9127 | 2.6054 | 2.6410 | 4.4758 | 4.6026 | 4.7099 |
| (0, 0, 0.25) | 1.9070 | 2.6045 | 2.6432 | 4.4786 | 4.5983 | 4.7204 |
| (0, 0, 0) | 1.9008 | 2.6043 | 2.6448 | 4.4812 | 4.5919 | 4.7344 |
| (0.25, 0.5, 0.5) | 1.9268 | 2.6143 | 2.6784 | 4.5925 | 4.6607 | 4.7169 |
| (0.25, 0.333, 0.5) | 1.9159 | 2.6097 | 2.6774 | 4.5754 | 4.6376 | 4.7164 |
| (0.25, 0.333, −0.25) | 1.9184 | 2.6084 | 2.6769 | 4.5789 | 4.6246 | 4.7180 |
| (0.25, 0.5, −0.25) | 1.9311 | 2.6147 | 2.6764 | 4.5998 | 4.6556 | 4.7209 |
| (0.25, −0.333, 0.5) | 1.9384 | 2.6159 | 2.6759 | 4.5711 | 4.6338 | 4.7100 |
| (0.25, 0.167, −0.25) | 1.9183 | 2.6030 | 2.6755 | 4.5037 | 4.6017 | 4.7147 |
| (0.25, 0.5, 0.25) | 1.9246 | 2.6176 | 2.6755 | 4.5877 | 4.6511 | 4.7288 |
| (0.25, 0.333, 0.25) | 1.9146 | 2.6126 | 2.6752 | 4.5752 | 4.6220 | 4.7350 |
| (0.25, 0.333, 0) | 1.9175 | 2.6113 | 2.6747 | 4.5801 | 4.6113 | 4.7355 |
| (0.25, −0.333, −0.25) | 1.9418 | 2.6162 | 2.6743 | 4.5773 | 4.6329 | 4.7256 |
| (0.25, 0.167, 0.5) | 1.9188 | 2.6060 | 2.6740 | 4.5043 | 4.6172 | 4.7055 |
| (0.25, 0.5, 0) | 1.9294 | 2.6181 | 2.6734 | 4.5957 | 4.6455 | 4.7322 |
| (0.25, 0.167, 0) | 1.9136 | 2.6059 | 2.6732 | 4.5038 | 4.5990 | 4.7361 |
| (0.25, −0.167, −0.25) | 1.9428 | 2.6107 | 2.6730 | 4.5033 | 4.6101 | 4.7196 |
| (0.25, −0.167, 0.5) | 1.9417 | 2.6125 | 2.6724 | 4.5037 | 4.6102 | 4.6957 |
| (0.25, −0.333, 0.25) | 1.9329 | 2.6201 | 2.6722 | 4.5706 | 4.6318 | 4.7156 |
| (0.25, 0.167, 0.25) | 1.9140 | 2.6091 | 2.6716 | 4.5043 | 4.6101 | 4.7282 |
| (0.25, −0.333, 0) | 1.9367 | 2.6206 | 2.6705 | 4.5779 | 4.6280 | 4.7299 |
| (0.25, −0.167, 0) | 1.9348 | 2.6152 | 2.6690 | 4.5041 | 4.6116 | 4.7318 |
| (0.25, −0.167, 0.25) | 1.9336 | 2.6172 | 2.6682 | 4.5044 | 4.6123 | 4.7083 |
| (0.125, 0.5, 0.5) | 1.9248 | 2.6221 | 2.6539 | 4.5937 | 4.6624 | 4.7236 |
| (0.125, −0.333, −0.25) | 1.9300 | 2.6199 | 2.6535 | 4.5860 | 4.6277 | 4.7318 |
| (0.125, 0.5, −0.25) | 1.9267 | 2.6227 | 2.6531 | 4.6028 | 4.6578 | 4.7257 |
| (0.125, −0.167, −0.25) | 1.9247 | 2.6112 | 2.6525 | 4.5146 | 4.6065 | 4.7279 |
| (0.125, 0.333, 0.5) | 1.9157 | 2.6173 | 2.6524 | 4.5793 | 4.6348 | 4.7268 |
| (0.125, 0.333, −0.25) | 1.9166 | 2.6173 | 2.6520 | 4.5867 | 4.6269 | 4.7238 |
| (0.125, −0.333, 0.5) | 1.9285 | 2.6217 | 2.6516 | 4.5794 | 4.6326 | 4.7178 |
| (0.125, 0.167, 0.5) | 1.9115 | 2.6112 | 2.6488 | 4.5124 | 4.6137 | 4.7172 |
| (0.125, −0.167, 0.5) | 1.9252 | 2.6160 | 2.6476 | 4.5124 | 4.6098 | 4.7087 |
| (0.125, 0.167, −0.25) | 1.9095 | 2.6086 | 2.6510 | 4.5146 | 4.6035 | 4.7218 |
| (0, 0.5, 0.5) | 1.9205 | 2.6174 | 2.6505 | 4.5961 | 4.6645 | 4.7264 |
| (0.125, 0.333, 0.25) | 1.9143 | 2.6211 | 2.6503 | 4.5765 | 4.6257 | 4.7420 |
| (0.125, −0.167, 0.25) | 1.9185 | 2.6222 | 2.6427 | 4.5134 | 4.6110 | 4.7185 |
| (0.125, 0.167, 0) | 1.9057 | 2.6112 | 2.6501 | 4.5161 | 4.5980 | 4.7410 |
| (0.125, 0.333, 0) | 1.9155 | 2.6211 | 2.6501 | 4.5856 | 4.6182 | 4.7408 |
| (0.125, 0.167, 0.25) | 1.9077 | 2.6138 | 2.6477 | 4.5135 | 4.6068 | 4.7357 |
| (0, 0.5, 0.25) | 1.9198 | 2.6194 | 2.6498 | 4.5992 | 4.6581 | 4.7325 |
| (0.125, 0.5, 0.25) | 1.9232 | 2.6280 | 2.6496 | 4.5903 | 4.6564 | 4.7341 |
| (0, 0.333, 0.25) | 1.9173 | 2.6153 | 2.6492 | 4.5846 | 4.6254 | 4.7409 |
| (0, 0.5, 0) | 1.9192 | 2.6214 | 2.6491 | 4.6043 | 4.6512 | 4.7414 |
| (0.125, −0.167, 0) | 1.9180 | 2.6160 | 2.6490 | 4.5158 | 4.6057 | 4.7392 |
| (0.125, 0.5, 0) | 1.9253 | 2.6287 | 2.6488 | 4.6008 | 4.6510 | 4.7384 |
| (0.125, −0.333, 0) | 1.9258 | 2.6265 | 2.6483 | 4.5871 | 4.6254 | 4.7387 |
| (0, 0.333, 0) | 1.9145 | 2.6176 | 2.6479 | 4.5917 | 4.6199 | 4.7433 |
| (0, 0.333, 0.5) | 1.9174 | 2.6150 | 2.6479 | 4.5828 | 4.6327 | 4.7272 |
| (0, 0.167, 0.5) | 1.9133 | 2.6090 | 2.6432 | 4.5165 | 4.6093 | 4.7194 |
| (0, 0.333, −0.25) | 1.9144 | 2.6173 | 2.6464 | 4.5872 | 4.6296 | 4.7267 |
| (0, 0.167, 0) | 1.9053 | 2.6090 | 2.6458 | 4.5218 | 4.5989 | 4.7426 |
| (0, 0.167, 0.25) | 1.9108 | 2.6079 | 2.6458 | 4.5188 | 4.6037 | 4.7359 |
| (0.125, −0.333, 0.25) | 1.9242 | 2.6296 | 2.6450 | 4.5790 | 4.6332 | 4.7230 |
| (0, 0.167, −0.25) | 1.9078 | 2.6098 | 2.6433 | 4.5192 | 4.6059 | 4.7238 |

BoltzTraP2 returned 2.7208 eV for the valence band's top and 4.4428 eV for the conduction band's bottom. Their difference is a gap of 1.722 eV, against 1.113 eV in the run that relaxed the cell, which had rVV10 and other settings, and no Hubbard term. The gap is left as it is, with no hybrid's correction.

A series can swing between its points, so 40 further k-points beside the edges were calculated and kept out of the fit:

| k | V1 calculated | V1 fitted | C1 calculated | C1 fitted |
| --- | --- | --- | --- | --- |
| (0.371, 0.007, 0.018) | 2.6963 | 2.6963 | 4.4496 | 4.4496 |
| (0.395, −0.019, 0.013) | 2.6999 | 2.7000 | 4.4481 | 4.4481 |
| (0.387, 0.047, −0.048) | 2.6999 | 2.7000 | 4.4514 | 4.4511 |
| (0.426, −0.038, −0.088) | 2.7047 | 2.7047 | 4.4475 | 4.4473 |
| (0.371, 0.007, −0.232) | 2.6994 | 2.6993 | 4.4497 | 4.4497 |
| (0.395, −0.019, −0.237) | 2.7030 | 2.7029 | 4.4484 | 4.4484 |
| (0.387, 0.047, −0.298) | 2.7032 | 2.7032 | 4.4527 | 4.4528 |
| (0.426, −0.038, −0.338) | 2.7085 | 2.7084 | 4.4492 | 4.4493 |
| (0.496, 0.007, 0.018) | 2.7084 | 2.7083 | 4.4429 | 4.4429 |
| (−0.48, −0.019, 0.013) | 2.7081 | 2.7081 | 4.4436 | 4.4435 |
| (−0.488, 0.047, −0.048) | 2.7085 | 2.7085 | 4.4467 | 4.4466 |
| (−0.449, −0.038, −0.088) | 2.7068 | 2.7069 | 4.4468 | 4.4467 |
| (0.496, 0.007, 0.268) | 2.7115 | 2.7114 | 4.4447 | 4.4447 |
| (−0.48, −0.019, 0.263) | 2.7113 | 2.7113 | 4.4451 | 4.4451 |
| (−0.488, 0.047, 0.202) | 2.7103 | 2.7104 | 4.4474 | 4.4473 |
| (−0.449, −0.038, 0.162) | 2.7083 | 2.7083 | 4.4467 | 4.4465 |
| (0.496, 0.007, −0.482) | 2.7137 | 2.7137 | 4.4464 | 4.4464 |
| (−0.48, −0.019, −0.487) | 2.7134 | 2.7134 | 4.4471 | 4.4471 |
| (−0.488, 0.047, 0.452) | 2.7136 | 2.7136 | 4.4497 | 4.4497 |
| (−0.449, −0.038, 0.412) | 2.7116 | 2.7115 | 4.4492 | 4.4493 |
| (0.496, 0.174, −0.482) | 2.7157 | 2.7157 | 4.4887 | 4.4887 |
| (−0.48, 0.148, −0.487) | 2.7148 | 2.7148 | 4.4781 | 4.4781 |
| (−0.488, 0.214, 0.452) | 2.7162 | 2.7161 | 4.5067 | 4.5067 |
| (−0.449, 0.129, 0.412) | 2.7122 | 2.7121 | 4.4714 | 4.4714 |
| (0.496, 0.341, −0.482) | 2.7192 | 2.7192 | 4.5593 | 4.5593 |
| (−0.48, 0.315, −0.487) | 2.7183 | 2.7183 | 4.5494 | 4.5493 |
| (−0.488, 0.381, 0.452) | 2.7195 | 2.7195 | 4.5720 | 4.5721 |
| (−0.449, 0.295, 0.412) | 2.7154 | 2.7154 | 4.5438 | 4.5439 |
| (0.496, 0.341, −0.232) | 2.7167 | 2.7168 | 4.5560 | 4.5560 |
| (−0.48, 0.315, −0.237) | 2.7159 | 2.7159 | 4.5475 | 4.5475 |
| (−0.488, 0.381, −0.298) | 2.7181 | 2.7181 | 4.5662 | 4.5665 |
| (−0.449, 0.295, −0.338) | 2.7149 | 2.7149 | 4.5408 | 4.5407 |
| (0.496, −0.493, 0.268) | 2.7185 | 2.7184 | 4.5828 | 4.5828 |
| (−0.48, 0.481, 0.263) | 2.7179 | 2.7179 | 4.5847 | 4.5844 |
| (−0.488, −0.453, 0.202) | 2.7173 | 2.7173 | 4.5780 | 4.5785 |
| (−0.449, 0.462, 0.162) | 2.7144 | 2.7144 | 4.5844 | 4.5838 |
| (0.496, −0.493, −0.482) | 2.7207 | 2.7208 | 4.5862 | 4.5862 |
| (−0.48, 0.481, −0.487) | 2.7204 | 2.7204 | 4.5856 | 4.5856 |
| (−0.488, −0.453, 0.452) | 2.7204 | 2.7204 | 4.5835 | 4.5836 |
| (−0.449, 0.462, 0.412) | 2.7179 | 2.7180 | 4.5855 | 4.5855 |

Over all the bands, weighted by how near each level is to its edge, the root mean square miss is 0.2 meV. The series doesn't overshoot the calculated edges.

### Valleys and band edges

A valley is a minimum of a band's distance from the gap. Minima with a barrier of under 15 meV between them count as one valley, which is placed at a point of symmetry if it holds one, and its depth is that of its lowest point. These lie within 0.3 eV of their edge. Copies are those that symmetry makes, less any that are joined in that way, and more copies or bands hold more carriers at the same energy. Each band here holds one electron to a cell, since the two spins are counted apart.

| Carriers | k | Depth (eV) | Copies | Bands |
| --- | --- | --- | --- | --- |
| holes | (0.5, 0.5, 0.5) | 0.000 | 1 | 1 |
| holes | (0, 0.5, 0) | 0.090 | 1 | 1 |
| electrons | (0.5, 0, 0) | 0.000 | 1 | 1 |
| electrons | (0, 0, 0) | 0.149 | 1 | 1 |
| electrons | (0.5, 0, 0.5) | 0.237 | 1 | 1 |

The highest valence band is 0.08 eV wide among the calculated points, and the lowest conduction band 0.16 eV.

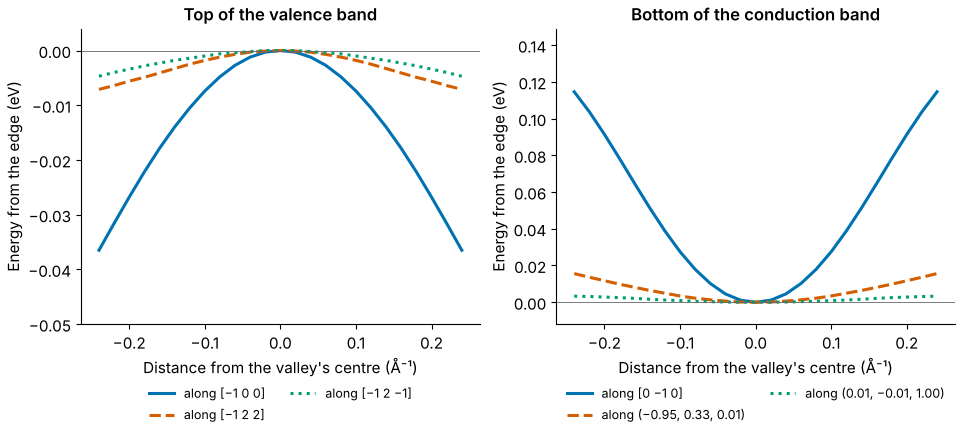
The interpolated bands of NaCr3Cl8O (F3-3) near each edge, in r²SCAN+U, along the three principal axes of that side's conductivity. Thick lines are the band at the edge, and thin ones any of the next three that come into view. The two panels have their own scales.

The band at the holes' edge, in eV from that edge, through k = (0.5, 0.5, 0.5):

| Distance (Å⁻¹) | Along [−1 0 0] | Along [−1 2 2] | Along [−1 2 −1] |
| --- | --- | --- | --- |
| −0.24 | −0.0365 | −0.0071 | −0.0047 |
| −0.22 | −0.0316 | −0.0064 | −0.0040 |
| −0.20 | −0.0268 | −0.0056 | −0.0034 |
| −0.18 | −0.0222 | −0.0049 | −0.0028 |
| −0.16 | −0.0179 | −0.0041 | −0.0023 |
| −0.14 | −0.0140 | −0.0033 | −0.0018 |
| −0.12 | −0.0105 | −0.0025 | −0.0014 |
| −0.10 | −0.0074 | −0.0018 | −0.0010 |
| −0.08 | −0.0048 | −0.0012 | −0.0006 |
| −0.06 | −0.0027 | −0.0007 | −0.0004 |
| −0.04 | −0.0012 | −0.0003 | −0.0002 |
| −0.02 | −0.0003 | −0.0001 | 0.0000 |
| 0.00 | 0.0000 | 0.0000 | 0.0000 |
| 0.02 | −0.0003 | −0.0001 | 0.0000 |
| 0.04 | −0.0012 | −0.0003 | −0.0002 |
| 0.06 | −0.0027 | −0.0007 | −0.0004 |
| 0.08 | −0.0048 | −0.0012 | −0.0006 |
| 0.10 | −0.0074 | −0.0018 | −0.0010 |
| 0.12 | −0.0105 | −0.0025 | −0.0014 |
| 0.14 | −0.0140 | −0.0033 | −0.0018 |
| 0.16 | −0.0179 | −0.0041 | −0.0023 |
| 0.18 | −0.0222 | −0.0049 | −0.0028 |
| 0.20 | −0.0268 | −0.0056 | −0.0034 |
| 0.22 | −0.0316 | −0.0064 | −0.0040 |
| 0.24 | −0.0365 | −0.0071 | −0.0047 |

Its rise is its mean move away from the gap at ±0.04 Å⁻¹, and a parabola has m/mₑ = 3.81 eV Å² × k² over that rise. These masses are the fitted series' at this one point, and the next section's average over all the warm carriers.

| Along | Rise (meV) | Mass (mₑ) |
| --- | --- | --- |
| [−1 0 0] | 1.20 | 5.1 |
| [−1 2 2] | 0.30 | 20 |
| [−1 2 −1] | 0.20 | flat |

The band at the electrons' edge, in eV from that edge, through k = (0.5, 0, 0):

| Distance (Å⁻¹) | Along [0 −1 0] | Along (−0.95, 0.33, 0.01) | Along (0.01, −0.01, 1.00) |
| --- | --- | --- | --- |
| −0.24 | 0.1146 | 0.0156 | 0.0033 |
| −0.22 | 0.1037 | 0.0136 | 0.0031 |
| −0.20 | 0.0914 | 0.0117 | 0.0028 |
| −0.18 | 0.0782 | 0.0098 | 0.0025 |
| −0.16 | 0.0646 | 0.0081 | 0.0021 |
| −0.14 | 0.0513 | 0.0064 | 0.0016 |
| −0.12 | 0.0388 | 0.0049 | 0.0012 |
| −0.10 | 0.0275 | 0.0034 | 0.0009 |
| −0.08 | 0.0179 | 0.0022 | 0.0005 |
| −0.06 | 0.0102 | 0.0013 | 0.0003 |
| −0.04 | 0.0045 | 0.0006 | 0.0001 |
| −0.02 | 0.0011 | 0.0001 | 0.0000 |
| 0.00 | 0.0000 | 0.0000 | 0.0000 |
| 0.02 | 0.0011 | 0.0001 | 0.0000 |
| 0.04 | 0.0045 | 0.0006 | 0.0001 |
| 0.06 | 0.0102 | 0.0013 | 0.0003 |
| 0.08 | 0.0179 | 0.0022 | 0.0005 |
| 0.10 | 0.0275 | 0.0034 | 0.0009 |
| 0.12 | 0.0388 | 0.0049 | 0.0012 |
| 0.14 | 0.0513 | 0.0064 | 0.0016 |
| 0.16 | 0.0646 | 0.0081 | 0.0021 |
| 0.18 | 0.0782 | 0.0098 | 0.0025 |
| 0.20 | 0.0914 | 0.0117 | 0.0028 |
| 0.22 | 0.1037 | 0.0136 | 0.0031 |
| 0.24 | 0.1146 | 0.0156 | 0.0033 |

Its rises and masses are found in the same way.

| Along | Rise (meV) | Mass (mₑ) |
| --- | --- | --- |
| [0 −1 0] | 4.50 | 1.4 |
| (−0.95, 0.33, 0.01) | 0.60 | 10 |
| (0.01, −0.01, 1.00) | 0.10 | flat |

### Effective masses

The mass that counts for conduction averages over every valley and band that the carriers occupy. With one time τ between collisions, σ = ne²τ/m, so the calculated σ/τ and n give the tensor 1/m without any knowledge of τ.

For holes at 300 K, BoltzTraP2 returned these densities and conductivities, with σ/τ in 10¹⁶ S/(m s):

| Fermi level into the band (eV) | Holes per cm³ | xx | xy | xz | yy | yz | zz |
| --- | --- | --- | --- | --- | --- | --- | --- |
| −0.280 | 1.11×10¹⁶ | 0.0033 | 0.0000 | 0.0000 | 0.0001 | 0.0000 | 0.0001 |
| −0.260 | 2.41×10¹⁶ | 0.0072 | 0.0000 | 0.0000 | 0.0001 | 0.0000 | 0.0001 |
| −0.240 | 5.23×10¹⁶ | 0.0157 | 0.0000 | 0.0001 | 0.0003 | 0.0000 | 0.0003 |
| −0.220 | 1.13×10¹⁷ | 0.0339 | 0.0000 | 0.0002 | 0.0007 | 0.0001 | 0.0007 |
| −0.200 | 2.46×10¹⁷ | 0.0736 | 0.0000 | 0.0004 | 0.0015 | 0.0002 | 0.0015 |
| −0.180 | 5.33×10¹⁷ | 0.1594 | 0.0000 | 0.0008 | 0.0032 | 0.0005 | 0.0032 |
| −0.160 | 1.15×10¹⁸ | 0.3452 | 0.0000 | 0.0017 | 0.0070 | 0.0010 | 0.0070 |
| −0.140 | 2.50×10¹⁸ | 0.7469 | −0.0001 | 0.0037 | 0.0150 | 0.0021 | 0.0152 |
| −0.120 | 5.40×10¹⁸ | 1.6128 | −0.0002 | 0.0081 | 0.0324 | 0.0046 | 0.0327 |
| −0.100 | 1.16×10¹⁹ | 3.4674 | −0.0005 | 0.0174 | 0.0696 | 0.0099 | 0.0702 |
| −0.080 | 2.49×10¹⁹ | 7.3847 | −0.0012 | 0.0371 | 0.1476 | 0.0207 | 0.1488 |
| −0.060 | 5.27×10¹⁹ | 15.4220 | −0.0027 | 0.0775 | 0.3055 | 0.0421 | 0.3078 |

Between those rows, the 1.0×10¹⁷ holes per cm³ of a net doping of 10¹⁷ have this σ/τ, in the same unit:

```
    0.029915    -0.000004     0.000150
   -0.000004     0.000603     0.000086
    0.000150     0.000086     0.000609
```

Dividing by ne²/mₑ = 0.2818, also in that unit, gives 1/m in 1/mₑ:

```
    0.10616    -0.00001     0.00053
   -0.00001     0.00214     0.00031
    0.00053     0.00031     0.00216
```

Its principal masses are 9.4 along [1 0 0], over 30 along [−1 2 2] and over 30 along [−1 2 −1]. The conductivity mass of grains side by side is their harmonic mean, 27.2 mₑ. The Fermi level lies 0.223 eV from the edge, inside the gap, where one parabolic band of free electrons would hold 4.46×10¹⁵ per cm³. The density-of-states mass is therefore (1.00×10¹⁷/4.46×10¹⁵)^(2/3) = 7.96 mₑ.

With four different tenths of the k-points left out of the fit, though never the two at the edges, the conductivity mass is 27.17, 27.17, 27.18 and 27.17. Its largest change, 0.025 mₑ, is taken as the error from the sampling.

For electrons at 300 K, BoltzTraP2 returned these densities and conductivities, with σ/τ in 10¹⁶ S/(m s):

| Fermi level into the band (eV) | Electrons per cm³ | xx | xy | xz | yy | yz | zz |
| --- | --- | --- | --- | --- | --- | --- | --- |
| −0.252 | 1.38×10¹⁶ | 0.0032 | 0.0066 | 0.0000 | 0.0201 | 0.0001 | 0.0001 |
| −0.232 | 2.98×10¹⁶ | 0.0068 | 0.0144 | 0.0000 | 0.0435 | 0.0001 | 0.0001 |
| −0.212 | 6.46×10¹⁶ | 0.0148 | 0.0312 | 0.0000 | 0.0942 | 0.0003 | 0.0003 |
| −0.192 | 1.40×10¹⁷ | 0.0322 | 0.0675 | 0.0001 | 0.2042 | 0.0006 | 0.0005 |
| −0.172 | 3.04×10¹⁷ | 0.0697 | 0.1463 | 0.0002 | 0.4425 | 0.0012 | 0.0012 |
| −0.152 | 6.58×10¹⁷ | 0.1509 | 0.3169 | 0.0005 | 0.9584 | 0.0027 | 0.0026 |
| −0.132 | 1.42×10¹⁸ | 0.3264 | 0.6857 | 0.0011 | 2.0741 | 0.0058 | 0.0056 |
| −0.112 | 3.08×10¹⁸ | 0.7046 | 1.4813 | 0.0024 | 4.4803 | 0.0125 | 0.0120 |
| −0.092 | 6.63×10¹⁸ | 1.5138 | 3.1868 | 0.0052 | 9.6392 | 0.0268 | 0.0257 |
| −0.072 | 1.42×10¹⁹ | 3.2198 | 6.7982 | 0.0113 | 20.5634 | 0.0571 | 0.0546 |
| −0.052 | 2.99×10¹⁹ | 6.7088 | 14.2507 | 0.0247 | 43.1091 | 0.1196 | 0.1132 |
| −0.032 | 6.11×10¹⁹ | 13.4311 | 28.8691 | 0.0539 | 87.3442 | 0.2420 | 0.2254 |

Between those rows, the 1.0×10¹⁷ electrons per cm³ of a net doping of 10¹⁷ have this σ/τ, in the same unit:

```
    0.022950     0.048190     0.000077
    0.048190     0.145756     0.000405
    0.000077     0.000405     0.000389
```

Dividing by ne²/mₑ = 0.2818, also in that unit, gives 1/m in 1/mₑ:

```
    0.08144     0.17101     0.00027
    0.17101     0.51724     0.00144
    0.00027     0.00144     0.00138
```

Its principal masses are 1.7 along [0 1 0], over 30 along (0.95, −0.33, −0.01) and over 30 along (0.01, −0.01, 1.00). The conductivity mass of grains side by side is their harmonic mean, 5.00 mₑ. The Fermi level lies 0.201 eV from the edge, inside the gap, where one parabolic band of free electrons would hold 1.06×10¹⁶ per cm³. The density-of-states mass is therefore (1.00×10¹⁷/1.06×10¹⁶)^(2/3) = 4.45 mₑ.

With four different tenths of the k-points left out of the fit, though never the two at the edges, the conductivity mass is 4.979, 4.997, 4.967 and 4.988. Its largest change, 0.032 mₑ, is taken as the error from the sampling. BoltzTraP2's four fits and sums, for both carriers, took 17 s on 4 CPUs (Intel Xeon @ 2.80GHz).

Hotter carriers reach further from the edge, where a band is no longer a parabola and other valleys begin:

| Carriers | T (K) | Lightest | Middle | Heaviest | Conductivity mass | Density-of-states mass |
| --- | --- | --- | --- | --- | --- | --- |
| holes | 300 | 9.42 | over 30 | over 30 | 27.2 | 7.96 |
| holes | 600 | 19.1 | over 30 | over 30 | over 30 | 6.26 |
| holes | 900 | over 30 | over 30 | over 30 | over 30 | 5.22 |
| electrons | 300 | 1.74 | over 30 | over 30 | 5.00 | 4.45 |
| electrons | 600 | 2.87 | over 30 | over 30 | 8.31 | 3.97 |
| electrons | 900 | 4.68 | over 30 | over 30 | 13.4 | 3.79 |

### The undoped crystal

A band holds carriers as N = 2(m kT/2πħ²)^(3/2) levels at its edge would, with m the density-of-states mass above. Heat then excites nᵢ = √(N_c N_v) exp(−E_g/2kT) of each kind. The gap is 1.722 eV, as these bands have it, and is kept at its value for atoms at rest.

| T (K) | N_c (per cm³) | N_v (per cm³) | E_g/2kT | nᵢ (per cm³) | Fermi level above the valence top (eV) |
| --- | --- | --- | --- | --- | --- |
| 300 | 2.36×10²⁰ | 5.63×10²⁰ | 33.31 | 1.25×10⁶ | 0.872 |
| 600 | 5.61×10²⁰ | 1.11×10²¹ | 16.65 | 4.63×10¹³ | 0.879 |
| 900 | 9.62×10²⁰ | 1.56×10²¹ | 11.10 | 1.84×10¹⁶ | 0.880 |

### Limits

A mass's error bar is its largest change when a tenth of the k-points is left out of the fit. That covers the sampling alone, and not the functional or the model. Any open shell's filling is the one in which the run settled, and wasn't compared with others. No Boltzmann mobility is given. Moments that heat has disordered would scatter the carriers and change their bands, which this calculation leaves out. Whether the crystal can be doped is a question for its defects.

## Thermoelectric transport in NaCr3Cl8O (F3-3)

The bands are VASP's, in r²SCAN, with a Hubbard U where the polymorph has one.

The values are those of state F3-3, which stands for the polymorph. The bands, and any rates of scattering, are those of the calculation of the carriers.

### From the bands alone

The Seebeck coefficient S is the mean entropy that a carrier takes with it, over its charge. It depends on how the time between collisions changes with energy, and not on its size, so with few carriers, all of one kind, the bands nearly settle it. Rigid bands are filled to each doping. Two simple models show how much it hangs on the scattering: one time for all carriers, and a rate in proportion to the density of states, as sound waves give. σ/τ is the conductivity for each second of that one time. A mean S is tr(σS)/tr σ, in which each direction counts by its conductivity, so off-diagonal terms can put it outside the three entries shown. The second model's rate can turn the sign of S, which is that model's doing and no prediction. Where heat excites about as many carriers as the doping gives, electrons and holes cancel in S, which then hangs on the gap and on the ratio of their times.

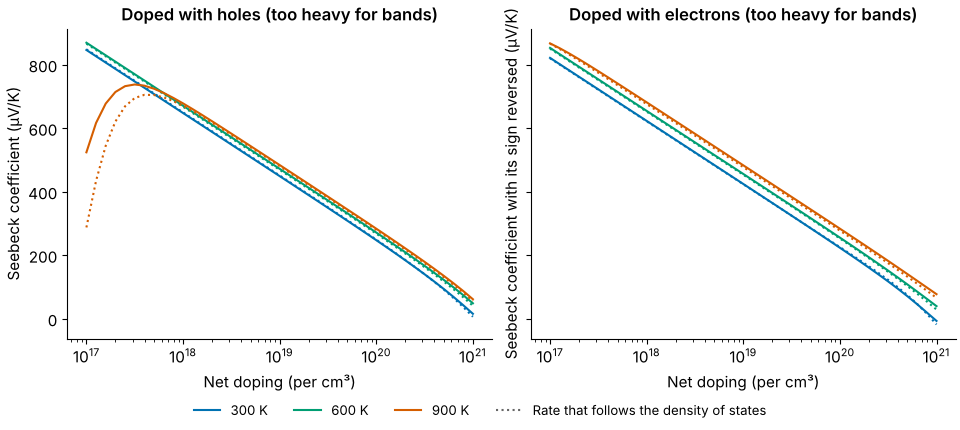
The Seebeck coefficient of NaCr3Cl8O (F3-3) from its bands alone, for grains side by side. Solid lines give every carrier the same time between collisions, and dotted ones a rate of scattering in proportion to the density of states. Where the carriers are too heavy for bands, the values are only formal.

With holes, which are too heavy for band transport, so that these are formal values, BoltzTraP2's sums give the following, with S in μV/K:

| T (K) | Net doping per cm³ | Fermi level into the band (eV) | S xx | S yy | S zz | Mean S | Mean S in the second model | σ/τ (S/(m s)) |
| --- | --- | --- | --- | --- | --- | --- | --- | --- |
| 300 | 10¹⁷ | −0.223 | +846 | +856 | +843 | +846 | +848 | 1.04×10¹⁴ |
| 300 | 3×10¹⁷ | −0.195 | +752 | +762 | +748 | +752 | +754 | 3.11×10¹⁴ |
| 300 | 10¹⁸ | −0.164 | +648 | +658 | +645 | +648 | +650 | 1.04×10¹⁵ |
| 300 | 3×10¹⁸ | −0.135 | +553 | +563 | +550 | +553 | +555 | 3.11×10¹⁵ |
| 300 | 10¹⁹ | −0.104 | +449 | +460 | +446 | +449 | +451 | 1.03×10¹⁶ |
| 300 | 3×10¹⁹ | −0.075 | +354 | +366 | +352 | +354 | +356 | 3.07×10¹⁶ |
| 300 | 10²⁰ | −0.042 | +247 | +265 | +249 | +248 | +249 | 9.91×10¹⁶ |
| 300 | 3×10²⁰ | −0.009 | +144 | +180 | +160 | +145 | +146 | 2.68×10¹⁷ |
| 300 | 10²¹ | +0.041 | +12 | +117 | +74 | +16 | +6 | 5.37×10¹⁷ |
| 600 | 10¹⁷ | −0.482 | +868 | +912 | +889 | +869 | +866 | 5.15×10¹³ |
| 600 | 3×10¹⁷ | −0.425 | +773 | +817 | +795 | +775 | +772 | 1.54×10¹⁴ |
| 600 | 10¹⁸ | −0.363 | +669 | +713 | +691 | +671 | +668 | 5.15×10¹⁴ |
| 600 | 3×10¹⁸ | −0.306 | +575 | +619 | +596 | +576 | +573 | 1.54×10¹⁵ |
| 600 | 10¹⁹ | −0.243 | +471 | +515 | +492 | +472 | +469 | 5.13×10¹⁵ |
| 600 | 3×10¹⁹ | −0.186 | +375 | +420 | +398 | +377 | +374 | 1.52×10¹⁶ |
| 600 | 10²⁰ | −0.122 | +270 | +316 | +293 | +272 | +268 | 4.91×10¹⁶ |
| 600 | 3×10²⁰ | −0.061 | +170 | +220 | +196 | +172 | +167 | 1.34×10¹⁷ |
| 600 | 10²¹ | +0.020 | +46 | +107 | +82 | +49 | +41 | 3.01×10¹⁷ |
| 900 | 10¹⁷ | −0.746 | +858 | −867 | +598 | +524 | +288 | 4.02×10¹³ |
| 900 | 3×10¹⁷ | −0.663 | +780 | −36 | +765 | +737 | +691 | 9.93×10¹³ |
| 900 | 10¹⁸ | −0.570 | +681 | +596 | +698 | +678 | +671 | 3.23×10¹⁴ |
| 900 | 3×10¹⁸ | −0.485 | +586 | +609 | +606 | +588 | +584 | 9.65×10¹⁴ |
| 900 | 10¹⁹ | −0.391 | +483 | +519 | +503 | +484 | +480 | 3.21×10¹⁵ |
| 900 | 3×10¹⁹ | −0.305 | +387 | +425 | +408 | +389 | +385 | 9.54×10¹⁵ |
| 900 | 10²⁰ | −0.210 | +282 | +320 | +303 | +284 | +280 | 3.09×10¹⁶ |
| 900 | 3×10²⁰ | −0.119 | +182 | +222 | +204 | +184 | +180 | 8.49×10¹⁶ |
| 900 | 10²¹ | −0.004 | +59 | +102 | +84 | +61 | +56 | 2.01×10¹⁷ |

With four different tenths of the k-points left out of the fit, the mean S at 300 K and 10¹⁹ holes per cm³ is +449.2, +449.2, +449.0 and +449.0.

With electrons, which are too heavy for band transport, so that these are formal values, BoltzTraP2's sums give the following, with S in μV/K:

| T (K) | Net doping per cm³ | Fermi level into the band (eV) | S xx | S yy | S zz | Mean S | Mean S in the second model | σ/τ (S/(m s)) |
| --- | --- | --- | --- | --- | --- | --- | --- | --- |
| 300 | 10¹⁷ | −0.201 | −769 | −824 | −875 | −822 | −820 | 5.64×10¹⁴ |
| 300 | 3×10¹⁷ | −0.172 | −675 | −730 | −784 | −727 | −726 | 1.69×10¹⁵ |
| 300 | 10¹⁸ | −0.141 | −571 | −626 | −680 | −623 | −622 | 5.63×10¹⁵ |
| 300 | 3×10¹⁸ | −0.113 | −476 | −531 | −586 | −528 | −527 | 1.69×10¹⁶ |
| 300 | 10¹⁹ | −0.081 | −372 | −427 | −484 | −425 | −424 | 5.62×10¹⁶ |
| 300 | 3×10¹⁹ | −0.052 | −277 | −332 | −396 | −329 | −329 | 1.67×10¹⁷ |
| 300 | 10²⁰ | −0.017 | −171 | −226 | −314 | −224 | −226 | 5.43×10¹⁷ |
| 300 | 3×10²⁰ | +0.021 | −73 | −125 | −282 | −122 | −127 | 1.49×10¹⁸ |
| 300 | 10²¹ | +0.093 | +1 | +5 | −233 | +7 | +18 | 2.76×10¹⁸ |
| 600 | 10¹⁷ | −0.446 | −827 | −854 | −1041 | −853 | −851 | 3.39×10¹⁴ |
| 600 | 3×10¹⁷ | −0.389 | −733 | −759 | −947 | −758 | −756 | 1.02×10¹⁵ |
| 600 | 10¹⁸ | −0.327 | −629 | −655 | −844 | −655 | −652 | 3.39×10¹⁵ |
| 600 | 3×10¹⁸ | −0.270 | −534 | −561 | −749 | −560 | −557 | 1.02×10¹⁶ |
| 600 | 10¹⁹ | −0.208 | −431 | −457 | −645 | −456 | −454 | 3.37×10¹⁶ |
| 600 | 3×10¹⁹ | −0.150 | −336 | −362 | −551 | −361 | −358 | 1.00×10¹⁷ |
| 600 | 10²⁰ | −0.085 | −232 | −256 | −447 | −256 | −253 | 3.22×10¹⁷ |
| 600 | 3×10²⁰ | −0.021 | −137 | −157 | −350 | −156 | −153 | 8.65×10¹⁷ |
| 600 | 10²¹ | +0.068 | −42 | −39 | −228 | −40 | −29 | 1.82×10¹⁸ |
| 900 | 10¹⁷ | −0.709 | −584 | −875 | −1016 | −867 | −867 | 2.18×10¹⁴ |
| 900 | 3×10¹⁷ | −0.626 | −742 | −785 | −936 | −784 | −779 | 6.33×10¹⁴ |
| 900 | 10¹⁸ | −0.533 | −674 | −682 | −834 | −682 | −676 | 2.10×10¹⁵ |
| 900 | 3×10¹⁸ | −0.447 | −582 | −587 | −740 | −587 | −581 | 6.29×10¹⁵ |
| 900 | 10¹⁹ | −0.354 | −479 | −483 | −636 | −483 | −478 | 2.09×10¹⁶ |
| 900 | 3×10¹⁹ | −0.268 | −384 | −388 | −541 | −388 | −383 | 6.21×10¹⁶ |
| 900 | 10²⁰ | −0.172 | −281 | −284 | −436 | −284 | −278 | 2.00×10¹⁷ |
| 900 | 3×10²⁰ | −0.081 | −188 | −186 | −337 | −187 | −180 | 5.46×10¹⁷ |
| 900 | 10²¹ | +0.035 | −97 | −76 | −220 | −77 | −66 | 1.28×10¹⁸ |

With four different tenths of the k-points left out of the fit, the mean S at 300 K and 10¹⁹ electrons per cm³ is −423.7, −424.3, −423.9 and −423.8.

### Limits

The error bar on a Seebeck coefficient from the bands alone is its largest change when a tenth of the k-points is left out of the fit. That covers the sampling alone, and not the functional or the model. U − J is 2.2 eV on Cr d, as fixed by matching HSE06's moment in this compound. The moments were started parallel, as in the lowest of the calculated orders, and the cell ended with 18.0 μB. That state is kept at every temperature. That parts the two spins' edges by 1150 meV for holes and 1174 meV for electrons. Once heat disorders the moments both spins would count alike, which can double a band's effective density of states and add up to (k/e) ln 2 to the size of its Seebeck coefficient. Any open shell's filling is the one in which the run settled, and wasn't compared with others. No power factor is given. Moments that heat has disordered would scatter the carriers and change their bands, which this calculation leaves out. The holes are so heavy that they may hop, and the Seebeck coefficient of a band then doesn't apply. The electrons are so heavy that they may hop, and the Seebeck coefficient of a band then doesn't apply. The bands are taken as rigid, and as they are at 0 K. Whether the crystal can be doped so far, or survives these temperatures, isn't decided here.
